# Simulated properties of MnSnOF6, polymorph S8

The nominal charges in MnSnOF6 are Mn +4, Sn +4, O -2 and F -1. A structure search gave the polymorphs and their orderings their names. “The learned potential” is the interatomic potential of that search. Our DFT code, like VASP, is a plane-wave DFT code. r²SCAN+EpsX is a hybrid whose share of exact exchange is set by the crystal's calculated ε∞. These logs supplement a report on the compound, whose other calculations supply the inputs that aren't derived here.

## Magnetism of MnSnOF6, polymorph S8

These runs look for the magnetic ground state. They fix a Hubbard U, try several fillings of the open shells, and go on to compare spin orders where there are any to compare.

Starting structure, polymorph S8, as r²SCAN+rVV10 relaxed it
atoms  volume (Å³ an atom)
36     14.706

Our DFT code, linear response in r²SCAN+U, polymorph S8, in a first state, with U in = Mn 4.0 eV, cell repeated 1×1×1
Crystal: 36 atoms, lattice volume = 529.402 Å³
Mn (atom 28 and its equivalents): n₀ = 5.1333, χ₀ = -0.0285 eV⁻¹, χ = -0.0266 eV⁻¹, U = 2.577 eV

Our DFT code, linear response in r²SCAN+U, polymorph S8, in the lowest state of an earlier search, with U in = Mn 4.0 eV, cell repeated 1×1×1
Crystal: 36 atoms, lattice volume = 529.402 Å³
Mn (atom 28 and its equivalents): n₀ = 5.1333, χ₀ = -0.0285 eV⁻¹, χ = -0.0266 eV⁻¹, U = 2.577 eV
Mn (atom 29 and its equivalents): n₀ = 5.1333, χ₀ = -0.0285 eV⁻¹, χ = -0.0266 eV⁻¹, U = 2.577 eV

Mean energy of the shell's filled levels (eV), polymorph S8, and the U at which r²SCAN+U meets HSE06: U in + (HSE06 − at U in) / (at U in + 1 − at U in)
element  measured from                      HSE06  at U in  at U in + 1  U (eV)
Mn       the mean of the filled F p levels  2.902  1.277    0.749        0.92

Our DFT code, linear response in r²SCAN+U, polymorph S8, in the lowest state of an earlier search, with U in = Mn 0.92 eV, cell repeated 1×1×1
Crystal: 36 atoms, lattice volume = 529.402 Å³
Mn (atom 28 and its equivalents): n₀ = 5.1599, χ₀ = -0.0419 eV⁻¹, χ = -0.0367 eV⁻¹, U = 3.418 eV
Mn (atom 29 and its equivalents): n₀ = 5.1599, χ₀ = -0.0419 eV⁻¹, χ = -0.0367 eV⁻¹, U = 3.418 eV

Our DFT code, linear response in r²SCAN+U, polymorph S8, in the lowest state of the search below, with U in = Mn 3.42 eV, cell repeated 1×1×1
Crystal: 36 atoms, lattice volume = 529.402 Å³
Mn (atom 28 and its equivalents): n₀ = 5.1380, χ₀ = -0.0305 eV⁻¹, χ = -0.0281 eV⁻¹, U = 2.718 eV
Mn (atom 29 and its equivalents): n₀ = 5.1380, χ₀ = -0.0305 eV⁻¹, χ = -0.0281 eV⁻¹, U = 2.718 eV

U by element, polymorph S8. The U used comes from the state before the last search, as the mean over that element's sites, and the last column is how far it moves when recalculated in that search's lowest state
element  U used (eV)  from             change (eV)
Mn       3.42         linear response  -0.7

Occupation-matrix control in r²SCAN+U, polymorph S8, Mn with 3 electrons: 12 of 12 starts converged, and the lowest 10 end within 1 meV an ion of each other
above lowest (eV an ion)  gap (eV)  moments (μB)
0.0000                    3.08      O |m| 0.56 to 0.56 Mn |m| 4.26 to 4.26

Our DFT code, U-ramping in r²SCAN+U, polymorph S8 (some columns)
ramp step   1: up U = 0.0000 eV  F+E_penalty+E_count = -61487.84498241 eV  (n_scf = 18, accepted)
ramp step   2: up U = 0.2500 eV  F+E_penalty+E_count = -61487.72346190 eV  (n_scf = 10, accepted)
ramp step   3: up U = 0.5000 eV  F+E_penalty+E_count = -61487.60434080 eV  (n_scf = 10, accepted)
ramp step   4: up U = 1.0000 eV  F+E_penalty+E_count = -61487.37296401 eV  (n_scf = 10, accepted)
ramp step   5: up U = 1.5000 eV  F+E_penalty+E_count = -61487.15023508 eV  (n_scf = 11, accepted)
ramp step   6: up U = 2.2500 eV  F+E_penalty+E_count = -61486.83117392 eV  (n_scf = 11, accepted)
ramp step   7: up U = 3.0000 eV  F+E_penalty+E_count = -61486.52873721 eV  (n_scf = 11, accepted)
ramp step   8: up U = 3.4200 eV  F+E_penalty+E_count = -61486.36611050 eV  (n_scf = 10, accepted)

The routes to the ground state at that U, polymorph S8. Each is named for its start, which the run is free to leave. The fillings tried have the nominal charge's count of electrons, or one within an electron of it. Where none of them beat the state that the search began with, an element's lowest filling is that state's
route                          E (eV)        gap (eV)  moments (μB)
lowest of all                  -61486.39786  3.096     O +0.56,+0.56,+0.56,+0.56 Mn +4.26,-4.26,-4.26,+4.26
each element's lowest filling  -61486.36611  3.08      O +0.56,+0.56,+0.56,+0.56 Mn +4.26,+4.26,+4.26,+4.26
Our code's search              -61486.39786  3.096     O +0.56,+0.56,+0.56,+0.56 Mn +4.26,-4.26,-4.26,+4.26
U-ramping                      -61486.36611  3.08      O +0.56,+0.56,+0.56,+0.56 Mn +4.26,+4.26,+4.26,+4.26

The state that goes on, after relaxation of the cell and atoms in r²SCAN+U+D4, polymorph S8
state      atoms  volume (Å³ an atom)  space group  E (eV)        gap (eV)  moments (μB)
filling 1  36     14.974               P222         -61488.24297  3.093     O +0.56,+0.56,+0.56,+0.56 Mn +4.29,+4.29,+4.29,+4.29

The primitive cell to which the supercells and wavevectors below refer, and its spins, polymorph S8
a =   8.1089   0.0017   0.0004  (Å; length 8.109)
b =   0.0017   8.1299   0.0000  (Å; length 8.130)
c =   0.0004   0.0000   8.1769  (Å; length 8.177)
element  fractional position   moment (μB)
O        0.0001 0.0741 0.4996  +0.56
O        0.5743 0.0003 0.9996  +0.56
Mn       0.2484 0.7533 0.2497  +4.29
Mn       0.2482 0.2475 0.7497  +4.29
Mn       0.7521 0.7533 0.7498  +4.29
Mn       0.7520 0.2473 0.2496  +4.29

Collinear spin orders in r²SCAN+U, polymorph S8, with each oxygen molecule as one spin at its centre: the lowest 14 of 25, each against parallel spins in its own supercell (rows of the matrix on the primitive cell)
supercell    spins         above parallel (meV a primitive cell)  gap (eV)
100/020/001  udududdududu  -31.605                                3.12
110/020/001  uuuddududuud  -29.282                                3.12
100/011/002  uuududdududu  -29.250                                3.12
100/011/002  uuuudduddduu  -28.638                                3.11
110/020/001  uududuududud  -28.633                                3.12
100/010/001  uuuddu        -26.915                                3.11
100/010/001  uuuudd        -26.553                                3.10
100/010/001  ududdu        -26.496                                3.11
100/010/001  uuudud        -26.469                                3.11
100/010/001  uduudd        -26.122                                3.11
100/010/001  ududud        -26.118                                3.11
200/010/001  uudduuduuudd  -25.422                                3.11
200/010/001  uudddduduuuu  -24.061                                3.12
100/010/001  uudddd        -23.378                                3.12

The order that is called the lowest from here on, polymorph S8
udududdududu in 100/020/001

Heisenberg fit, E = −Σ J s·s′ over pairs of unit spins within 7.0 Å, polymorph S8: 25 orders, rms energy 23.291 meV, rms miss of an order that is left out 0.375 meV
pair   distance (Å)  pairs a cell  J (meV)  error (meV)
Mn–Mn  5.69–5.69     2             -0.397   0.025
Mn–Mn  5.73–5.74     10            -0.439   0.009
Mn–Mn  5.75–5.76     2             -0.457   0.025
Mn–Mn  5.78–5.80     6             -0.504   0.010
Mn–Mn  5.80–5.80     4             -0.522   0.013
Mn–O   3.50–3.52     8             -1.472   0.014
Mn–O   6.71–6.71     4             0.009    0.017
Mn–O   6.74–6.74     4             -0.010   0.017
Mn–O   6.76–6.77     16            0.003    0.007
O–O    5.76–5.76     4             0.054    0.015

Our DFT code, HSE06, polymorph S8, the lowest order, run in supercell 100/020/001
Crystal: 72 atoms, lattice volume = 1078.108 Å³
Magnetization: 0.0000 μB (308.0000 up, 308.0000 down)
Absolute magnetization: 47.9313 μB (∫|ρ↑−ρ↓|, with the PAW one-centre terms)
E sigma→0 (E₀):  -122754.215630 eV

Our DFT code, HSE06, polymorph S8, a rival (uuuddu in 100/010/001), run in supercell 100/020/001
Crystal: 72 atoms, lattice volume = 1078.108 Å³
Magnetization: 8.0000 μB (312.0000 up, 304.0000 down)
Absolute magnetization: 47.9571 μB (∫|ρ↑−ρ↓|, with the PAW one-centre terms)
E sigma→0 (E₀):  -122754.196049 eV

That rival above the lowest order, polymorph S8. It is the closest among the orders that fit one supercell with the lowest, kept their moments before the hybrid and differ from it in the fitted pairs' alignments. The hybrid's difference is rounded to a hundredth of a meV
functional  meV a primitive cell
r²SCAN+U    4.691
HSE06       9.790
other orders that lie below that rival in r²SCAN+U and weren't run in HSE06: 4, the nearest within 2.323 meV of the lowest

Classical Monte Carlo on the fitted couplings, without anisotropy, polymorph S8. The order parameter m is the root of the spins' share in their strongest wavevector, and the other columns are the largest cell's. χ is from the net moment's mean square with nothing subtracted, so in a cell with a net moment it grows with the cell
T (K)  m, 384 spins  m, 1296 spins  m, 3072 spins  C (k_B a spin)  χ (μB/T a spin)  net moment / saturation  wavevector
1.25   0.768         0.747          0.744          0.88            0.113            0.004                    0 0.5 0
1.67   0.733         0.713          0.706          0.86            0.106            0.005                    0 0.5 0
2.06   0.698         0.677          0.670          0.88            0.112            0.005                    0 0.5 0
2.73   0.633         0.604          0.595          1.17            0.122            0.006                    0 0.5 0
3.63   0.530         0.476          0.465          1.08            0.122            0.007                    0 0.5 0
4.81   0.327         0.209          0.153          0.96            0.114            0.008                    0.125 0.5 0
5.95   0.253         0.159          0.114          0.59            0.113            0.009                    0 0.5 0.125
7.9    0.240         0.140          0.097          0.54            0.0992           0.010                    0 0.5 0.125
10     0.233         0.135          0.091          0.50            0.106            0.011                    0 0.5 0.125

Peaks in that Monte Carlo, polymorph S8
spins  peak of m's variance (K)  maximum of smoothed C (K)  its height (k_B a spin)
384    4.13                      3.89                       1.26
1296   4.27                      4.18                       1.35
3072   4.14                      4.18                       1.30
peak of m's variance for 8 sets of couplings drawn from the fit's errors, each cooled through half as many temperatures, 384 spins (K): 4.39, 4.4, 4.37, 3.84, 4.32, 3.52, 4.89, 3.78
their standard deviation (K): 0.44
m at the lowest temperature (0.664 K), from the smallest cell to the largest: 0.820, 0.807, 0.799
the largest cell's strongest wavevector at the 27 temperatures below the peak: 0 0.5 0 at 27
its highest m there: 0.799

The lowest order after its own relaxation in r²SCAN+U+D4, polymorph S8. A supercell has its own k-mesh, so this energy doesn't compare with the primitive cell's
state         atoms  volume (Å³ an atom)  space group  E (eV)         gap (eV)  moments (μB)
lowest order  72     14.963               P222         -122976.55028  3.124     O +0.56,-0.56,-0.56,+0.56,-0.56,+0.56,+0.56,-0.56 Mn +4.29,-4.29,+4.29,-4.29,-4.29,+4.29,-4.29,+4.29



Our DFT code, the lowest of the runs with spin–orbit coupling, polymorph S8. Fully relativistic potentials give this energy a zero of its own
Magnetization: |M| = 0.0000 μB,  M = (-0.0000, -0.0000, +0.0000) μB
E sigma→0 (E₀):  -122879.867472 eV
--- Hubbard shell moments (per corrected site; Tr N in electrons; μ in μ_B) ---
  shell 0 (Mn): Tr N=5.1310  μ_S=(-0.0019, +0.0010, +4.8113)  μ_L=(-0.0000, -0.0000, +0.0001)  μ=(-0.0019, +0.0010, +4.8114)
  shell 1 (Mn): Tr N=5.1310  μ_S=(+0.0019, -0.0010, -4.8113)  μ_L=(-0.0000, +0.0000, -0.0001)  μ=(+0.0019, -0.0010, -4.8114)
  shell 2 (Mn): Tr N=5.1310  μ_S=(-0.0019, +0.0010, +4.8113)  μ_L=(-0.0000, +0.0000, +0.0001)  μ=(-0.0019, +0.0010, +4.8114)
  shell 3 (Mn): Tr N=5.1310  μ_S=(+0.0019, -0.0010, -4.8113)  μ_L=(-0.0000, -0.0000, -0.0001)  μ=(+0.0019, -0.0010, -4.8114)
  shell 4 (Mn): Tr N=5.1310  μ_S=(+0.0019, -0.0010, -4.8113)  μ_L=(+0.0000, +0.0000, -0.0001)  μ=(+0.0019, -0.0010, -4.8114)
  (the other shells' lines are left out)

Our DFT code, high-frequency dielectric tensor by linear response in HSE06, polymorph S8, and the hybrid's share of exact exchange
  2.089    0.000    0.000
  0.000    2.089   -0.000
  0.000   -0.000    2.057
3 / trace = 3 / 6.234 = 0.481

On the structure relaxed in r2SCAN+EpsX+D4, polymorph S8 (72 atoms, P222, 14.507 Å³ an atom). The gaps are between the points of a coarse k-mesh, and so are upper limits
method and order                E (eV)         gap (eV)  net moment (μB)  moments (μB)
r2SCAN+EpsX+D4, lowest order    -122926.9708   8.723     0.0              O +0.56,-0.56,-0.56,+0.56,-0.56,+0.56,+0.56,-0.56 Mn +4.34,-4.34,+4.34,-4.34,-4.34,+4.34,-4.34,+4.34
r2SCAN+EpsX+D4, parallel spins  -122926.91995  8.542     48.0             O +0.56,+0.56,+0.56,+0.56,+0.56,+0.56,+0.56,+0.56 Mn +4.34,+4.34,+4.34,+4.34,+4.34,+4.34,+4.34,+4.34
HSE06+D4, lowest order          -122761.07475  4.505     0.0              O +0.53,-0.53,-0.53,+0.53,-0.53,+0.53,+0.53,-0.53 Mn +4.27,-4.27,+4.27,-4.27,-4.27,+4.27,-4.27,+4.27

The lowest order's own cell after that relaxation, and its moments over 0.3 μB, polymorph S8
a =  -8.0305  -0.0001   0.0000  (Å; length 8.031)
b =   0.0000   0.0000  -8.0791  (Å; length 8.079)
c =  -0.0001 -16.0994   0.0001  (Å; length 16.099)
element  fractional position   moment (μB)
O        0.9998 0.5003 0.4637  +0.56
O        0.9998 0.5003 0.0359  -0.56
O        0.4274 0.0003 0.9998  -0.56
O        0.5722 0.0003 0.4998  +0.56
Mn       0.7513 0.7502 0.1230  +4.34
Mn       0.7513 0.2504 0.3767  -4.34
Mn       0.2483 0.2504 0.1230  +4.34
Mn       0.2483 0.7502 0.3767  -4.34
O        0.9998 0.5003 0.9637  -0.56
O        0.9998 0.5003 0.5359  +0.56
O        0.4274 0.0003 0.4998  +0.56
O        0.5722 0.0003 0.9998  -0.56
Mn       0.7513 0.7502 0.6230  -4.34
Mn       0.7513 0.2504 0.8767  +4.34
Mn       0.2483 0.2504 0.6230  -4.34
Mn       0.2483 0.7502 0.8767  +4.34

### Limits

An order is the lowest only among the collinear ones that were tried, and on the one state of the open shells that they started from. Any temperature is for classical spins with fitted couplings. For an open f shell that isn't half filled, those leave out the shell's large anisotropy, and the temperature is no prediction.

## Molecular dynamics of MnSnOF6, polymorph S8

Classical molecular dynamics in a learned interatomic potential, by velocity Verlet with stochastic rescaling of the velocities and of the cell, which sample the constant-temperature, constant-pressure ensemble. It asks whether the structure survives heat, where it melts, and how its atoms move. The nuclei are classical, which overstates the heat capacity and the expansion of light or stiffly bound atoms near room temperature, and understates their motion. The potential has no explicit electrons or spins. The runs last tens of picoseconds in small boxes, so surviving them shows that nothing happens quickly, and says nothing of slow decomposition.

### The box

Relaxed again in the learned potential, the cell has 36 atoms, with a = 8.079, b = 8.096 and c = 8.124 Å, α = 90.0°, β = 90.0° and γ = 90.0°. Its volume is 14.761 Å³ per atom, 0.4% more than in r²SCAN+rVV10. This is the smallest cell with its shortest edges, and all directions below refer to it.

| Atom | Element | x | y | z |
| --- | --- | --- | --- | --- |
| 1 | O | 0.5000 | 0.5740 | 0.0000 |
| 2 | O | 0.5000 | 0.4260 | 0.0000 |
| 3 | O | 0.0742 | 0.5000 | 0.5000 |
| 4 | O | 0.9258 | 0.5000 | 0.5000 |
| 5 | F | 0.7221 | 0.5163 | 0.7538 |
| 6 | F | 0.2681 | 0.7606 | 0.4904 |
| 7 | F | 0.5100 | 0.7887 | 0.7580 |
| 8 | F | 0.7319 | 0.2394 | 0.4904 |
| 9 | F | 0.7221 | 0.4837 | 0.2462 |
| 10 | F | 0.7319 | 0.7606 | 0.5096 |
| 11 | F | 0.5100 | 0.2113 | 0.2420 |
| 12 | F | 0.7807 | 0.9963 | 0.7481 |
| 13 | F | 0.7807 | 0.0037 | 0.2519 |
| 14 | F | 0.2681 | 0.2394 | 0.5096 |
| 15 | F | 0.0093 | 0.7295 | 0.2606 |
| 16 | F | 0.4900 | 0.2113 | 0.7580 |
| 17 | F | 0.2779 | 0.5163 | 0.2462 |
| 18 | F | 0.4900 | 0.7887 | 0.2420 |
| 19 | F | 0.7687 | 0.7603 | 0.9902 |
| 20 | F | 0.2313 | 0.2397 | 0.9902 |
| 21 | F | 0.2779 | 0.4837 | 0.7538 |
| 22 | F | 0.9907 | 0.7295 | 0.7394 |
| 23 | F | 0.0093 | 0.2705 | 0.7394 |
| 24 | F | 0.2193 | 0.9963 | 0.2519 |
| 25 | F | 0.2193 | 0.0037 | 0.7481 |
| 26 | F | 0.7687 | 0.2397 | 0.0098 |
| 27 | F | 0.2313 | 0.7603 | 0.0098 |
| 28 | F | 0.9907 | 0.2705 | 0.2606 |
| 29 | Mn | 0.7485 | 0.2529 | 0.7501 |
| 30 | Mn | 0.7485 | 0.7471 | 0.2499 |
| 31 | Mn | 0.2515 | 0.2529 | 0.2499 |
| 32 | Mn | 0.2515 | 0.7471 | 0.7501 |
| 33 | Sn | 0.7503 | 0.7577 | 0.7499 |
| 34 | Sn | 0.7503 | 0.2423 | 0.2501 |
| 35 | Sn | 0.2497 | 0.7577 | 0.2501 |
| 36 | Sn | 0.2497 | 0.2423 | 0.7499 |

It was repeated 2×2×2 times, which gives 288 atoms and a box 16.2 Å wide at its narrowest. The time step was 2 fs, set by the lightest atom.

### Heating until it flows

Three independent runs began at 100 K and were heated at 20 K/ps at zero pressure, with the cell free to change size and shape. The first run's table has every element. Each row is a mean over 2 ps. An element's order is the projection of its 20 strongest Bragg amplitudes on those of the crystal at rest, Re Σ F(hkl) F₀(hkl)* / Σ |F₀(hkl)|². Vibration lowers it gently, and melting takes it to 0. Its move is the mean squared shift, in Å², of its atoms' mean positions since two rows before. The order counts as lost from where its mean over the atoms stays under 0.25, which sliding layers or turning groups can bring about too. The box flows from where every element's move stays over 1.5 Å².

| T (K) | Enthalpy (meV/atom) | V (Å³/atom) | O order | F order | Mn order | Sn order | Mean order | O move | F move | Mn move | Sn move |
| --- | --- | --- | --- | --- | --- | --- | --- | --- | --- | --- | --- |
| 120 | 0.0 | 14.809 | 0.99 | 0.98 | 0.99 | 0.99 | 0.98 | 0.00 | 0.00 | 0.00 | 0.00 |
| 160 | 10.1 | 14.818 | 0.98 | 0.97 | 0.99 | 0.99 | 0.98 | 0.00 | 0.00 | 0.00 | 0.00 |
| 200 | 20.6 | 14.848 | 0.98 | 0.97 | 0.99 | 0.99 | 0.97 | 0.00 | 0.00 | 0.00 | 0.00 |
| 240 | 30.6 | 14.949 | 0.96 | 0.97 | 0.99 | 0.99 | 0.98 | 0.03 | 0.00 | 0.00 | 0.00 |
| 280 | 42.5 | 14.943 | 0.92 | 0.97 | 0.99 | 0.99 | 0.97 | 0.25 | 0.02 | 0.00 | 0.00 |
| 320 | 52.5 | 15.025 | 0.93 | 0.96 | 0.98 | 0.99 | 0.96 | 0.42 | 0.02 | 0.00 | 0.00 |
| 360 | 63.4 | 14.951 | 0.90 | 0.95 | 0.98 | 0.99 | 0.95 | 0.35 | 0.01 | 0.00 | 0.00 |
| 400 | 75.6 | 15.059 | 0.89 | 0.94 | 0.98 | 0.98 | 0.94 | 0.18 | 0.00 | 0.00 | 0.00 |
| 440 | 84.3 | 15.015 | 0.89 | 0.93 | 0.98 | 0.98 | 0.94 | 0.22 | 0.00 | 0.00 | 0.00 |
| 480 | 93.1 | 15.034 | 0.91 | 0.91 | 0.97 | 0.98 | 0.92 | 0.14 | 0.00 | 0.00 | 0.00 |
| 520 | 99.3 | 15.015 | 0.90 | 0.92 | 0.97 | 0.98 | 0.93 | 0.21 | 0.00 | 0.00 | 0.00 |
| 560 | 113.0 | 14.997 | 0.87 | 0.90 | 0.97 | 0.98 | 0.91 | 0.14 | 0.01 | 0.00 | 0.00 |
| 600 | 126.9 | 15.073 | 0.88 | 0.89 | 0.97 | 0.97 | 0.91 | 0.18 | 0.00 | 0.00 | 0.00 |
| 640 | 141.8 | 15.068 | 0.88 | 0.85 | 0.97 | 0.97 | 0.88 | 0.12 | 0.00 | 0.00 | 0.00 |
| 680 | 146.4 | 15.117 | 0.88 | 0.86 | 0.96 | 0.97 | 0.89 | 0.13 | 0.00 | 0.00 | 0.00 |
| 720 | 157.1 | 15.102 | 0.86 | 0.84 | 0.96 | 0.97 | 0.87 | 0.09 | 0.00 | 0.00 | 0.00 |
| 760 | 168.7 | 14.989 | 0.86 | 0.81 | 0.95 | 0.97 | 0.85 | 0.09 | 0.00 | 0.00 | 0.00 |
| 800 | 167.4 | 15.042 | 0.86 | 0.84 | 0.96 | 0.97 | 0.87 | 0.12 | 0.01 | 0.00 | 0.00 |
| 840 | 181.6 | 15.067 | 0.86 | 0.81 | 0.95 | 0.96 | 0.85 | 0.08 | 0.01 | 0.00 | 0.00 |
| 880 | 192.0 | 15.128 | 0.87 | 0.80 | 0.95 | 0.96 | 0.84 | 0.07 | 0.00 | 0.00 | 0.00 |
| 920 | 206.7 | 15.111 | 0.85 | 0.78 | 0.94 | 0.95 | 0.83 | 0.07 | 0.01 | 0.00 | 0.00 |
| 960 | 212.4 | 15.095 | 0.84 | 0.78 | 0.94 | 0.95 | 0.82 | 0.09 | 0.01 | 0.00 | 0.00 |
| 1000 | 225.5 | 15.079 | 0.83 | 0.76 | 0.94 | 0.95 | 0.81 | 0.08 | 0.01 | 0.00 | 0.00 |
| 1040 | 236.0 | 15.209 | 0.82 | 0.76 | 0.93 | 0.94 | 0.81 | 0.12 | 0.01 | 0.00 | 0.00 |
| 1080 | 252.5 | 15.203 | 0.83 | 0.75 | 0.93 | 0.94 | 0.80 | 0.09 | 0.01 | 0.00 | 0.00 |
| 1120 | 257.9 | 15.221 | 0.84 | 0.75 | 0.93 | 0.95 | 0.80 | 0.08 | 0.01 | 0.00 | 0.00 |
| 1160 | 273.9 | 15.108 | 0.86 | 0.73 | 0.93 | 0.95 | 0.79 | 0.08 | 0.01 | 0.00 | 0.00 |
| 1200 | 274.4 | 15.225 | 0.82 | 0.70 | 0.92 | 0.94 | 0.77 | 0.10 | 0.01 | 0.00 | 0.00 |
| 1240 | 295.5 | 15.249 | 0.81 | 0.70 | 0.92 | 0.94 | 0.77 | 0.08 | 0.01 | 0.00 | 0.00 |
| 1280 | 304.3 | 15.285 | 0.84 | 0.71 | 0.92 | 0.94 | 0.78 | 0.08 | 0.01 | 0.00 | 0.00 |
| 1320 | 309.2 | 15.262 | 0.82 | 0.68 | 0.92 | 0.94 | 0.75 | 0.06 | 0.01 | 0.00 | 0.00 |
| 1360 | 328.5 | 15.427 | 0.75 | 0.67 | 0.91 | 0.94 | 0.74 | 1.16 | 0.01 | 0.00 | 0.01 |
| 1400 | 343.8 | 15.405 | 0.74 | 0.63 | 0.89 | 0.91 | 0.70 | 1.05 | 0.02 | 0.00 | 0.01 |
| 1440 | 360.9 | 15.288 | 0.67 | 0.60 | 0.89 | 0.91 | 0.67 | 1.06 | 0.01 | 0.01 | 0.01 |
| 1480 | 372.1 | 15.453 | 0.66 | 0.63 | 0.88 | 0.91 | 0.69 | 1.06 | 0.02 | 0.01 | 0.01 |
| 1520 | 367.2 | 15.322 | 0.67 | 0.63 | 0.89 | 0.92 | 0.70 | 0.07 | 0.01 | 0.01 | 0.00 |
| 1560 | 377.4 | 15.357 | 0.64 | 0.60 | 0.88 | 0.90 | 0.66 | 0.24 | 0.02 | 0.01 | 0.01 |
| 1600 | 404.6 | 15.364 | 0.55 | 0.54 | 0.85 | 0.88 | 0.62 | 1.46 | 0.02 | 0.01 | 0.01 |
| 1640 | 409.2 | 15.632 | 0.51 | 0.56 | 0.85 | 0.90 | 0.63 | 1.50 | 0.15 | 0.07 | 0.02 |
| 1680 | 460.7 | 15.818 | 0.39 | 0.45 | 0.80 | 0.83 | 0.53 | 1.31 | 0.29 | 0.18 | 0.07 |
| 1720 | 489.9 | 16.493 | 0.19 | 0.20 | 0.47 | 0.53 | 0.27 | 8.39 | 2.07 | 1.66 | 0.71 |
| 1760 | 533.0 | 17.458 | 0.01 | 0.02 | 0.09 | 0.16 | 0.04 | 43.39 | 7.47 | 6.88 | 4.43 |
| 1800 | 542.7 | 18.206 | 0.03 | 0.01 | 0.04 | 0.06 | 0.02 | 49.45 | 10.77 | 7.70 | 6.53 |
| 1840 | 572.6 | 20.132 | 0.03 | 0.00 | 0.02 | 0.01 | 0.01 | 43.10 | 11.26 | 11.71 | 7.38 |
| 1880 | 607.0 | 21.387 | -0.01 | 0.00 | 0.01 | 0.02 | 0.00 | 89.00 | 16.79 | 14.75 | 13.44 |
| 1920 | 616.2 | 22.116 | 0.01 | -0.01 | 0.01 | -0.01 | 0.00 | 89.19 | 22.03 | 17.15 | 18.58 |

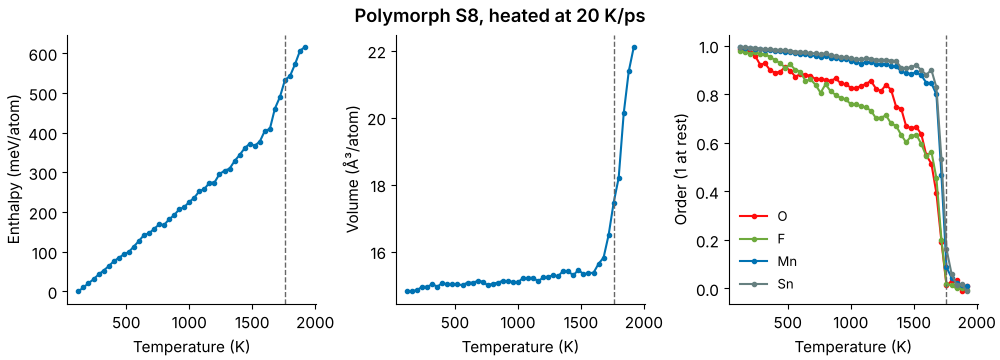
The enthalpy (from the first point), volume and each element's order as polymorph S8 is heated at 20 K/ps in the learned potential. The dashed line, at 1760 K, is where the order's mean over the atoms falls under 0.25 for good.

Heated at 20 K/ps, the crystal lost its order at about 1760 K and flowed from there. A perfect crystal with no surface superheats at this rate, so it would melt below where it flowed.

Another run, with the order's mean over the atoms, and the least move among the elements:

| T (K) | Enthalpy (meV/atom) | V (Å³/atom) | Mean order | Move |
| --- | --- | --- | --- | --- |
| 120 | 0.0 | 14.779 | 0.98 | 0.00 |
| 160 | 10.5 | 14.864 | 0.98 | 0.00 |
| 200 | 21.1 | 14.883 | 0.97 | 0.00 |
| 240 | 30.9 | 14.917 | 0.97 | 0.00 |
| 280 | 47.4 | 14.963 | 0.96 | 0.00 |
| 320 | 51.7 | 14.989 | 0.96 | 0.00 |
| 360 | 64.1 | 14.976 | 0.96 | 0.00 |
| 400 | 73.1 | 14.935 | 0.94 | 0.00 |
| 440 | 85.3 | 15.043 | 0.93 | 0.00 |
| 480 | 97.0 | 15.063 | 0.93 | 0.00 |
| 520 | 107.8 | 15.020 | 0.92 | 0.00 |
| 560 | 115.8 | 15.029 | 0.90 | 0.00 |
| 600 | 125.2 | 14.994 | 0.89 | 0.00 |
| 640 | 133.7 | 14.986 | 0.88 | 0.00 |
| 680 | 142.5 | 15.091 | 0.90 | 0.00 |
| 720 | 152.8 | 15.072 | 0.88 | 0.00 |
| 760 | 169.1 | 15.141 | 0.86 | 0.00 |
| 800 | 175.4 | 15.156 | 0.85 | 0.00 |
| 840 | 186.7 | 15.164 | 0.84 | 0.00 |
| 880 | 199.3 | 15.149 | 0.84 | 0.00 |
| 920 | 211.9 | 15.133 | 0.83 | 0.00 |
| 960 | 221.0 | 15.203 | 0.82 | 0.00 |
| 1000 | 229.6 | 15.087 | 0.81 | 0.00 |
| 1040 | 244.8 | 15.247 | 0.80 | 0.00 |
| 1080 | 254.9 | 15.162 | 0.79 | 0.00 |
| 1120 | 268.0 | 15.142 | 0.78 | 0.00 |
| 1160 | 282.1 | 15.273 | 0.76 | 0.00 |
| 1200 | 286.7 | 15.308 | 0.76 | 0.00 |
| 1240 | 310.6 | 15.272 | 0.75 | 0.00 |
| 1280 | 302.8 | 15.255 | 0.76 | 0.00 |
| 1320 | 316.5 | 15.311 | 0.75 | 0.00 |
| 1360 | 345.7 | 15.418 | 0.73 | 0.00 |
| 1400 | 339.1 | 15.511 | 0.72 | 0.01 |
| 1440 | 346.7 | 15.466 | 0.71 | 0.01 |
| 1480 | 360.6 | 15.444 | 0.69 | 0.01 |
| 1520 | 368.8 | 15.375 | 0.71 | 0.01 |
| 1560 | 400.5 | 15.745 | 0.65 | 0.02 |
| 1600 | 418.2 | 15.736 | 0.54 | 0.05 |
| 1640 | 463.0 | 16.497 | 0.32 | 0.49 |
| 1680 | 507.3 | 18.148 | 0.05 | 2.96 |
| 1720 | 542.5 | 19.597 | 0.02 | 4.96 |
| 1760 | 556.3 | 19.952 | 0.01 | 5.77 |
| 1800 | 575.1 | 20.541 | 0.01 | 7.92 |
| 1840 | 596.7 | 21.858 | 0.00 | 11.06 |

Another run, with the order's mean over the atoms, and the least move among the elements:

| T (K) | Enthalpy (meV/atom) | V (Å³/atom) | Mean order | Move |
| --- | --- | --- | --- | --- |
| 120 | 0.0 | 14.827 | 0.99 | 0.00 |
| 160 | 9.8 | 14.876 | 0.98 | 0.00 |
| 200 | 20.2 | 14.912 | 0.98 | 0.00 |
| 240 | 31.8 | 14.957 | 0.97 | 0.00 |
| 280 | 44.0 | 14.955 | 0.97 | 0.00 |
| 320 | 52.7 | 14.979 | 0.96 | 0.00 |
| 360 | 64.1 | 15.007 | 0.95 | 0.00 |
| 400 | 72.1 | 14.972 | 0.93 | 0.00 |
| 440 | 82.0 | 14.969 | 0.94 | 0.00 |
| 480 | 94.9 | 14.955 | 0.91 | 0.00 |
| 520 | 103.9 | 15.048 | 0.91 | 0.00 |
| 560 | 117.0 | 14.996 | 0.91 | 0.00 |
| 600 | 131.5 | 15.070 | 0.90 | 0.00 |
| 640 | 137.3 | 15.053 | 0.89 | 0.00 |
| 680 | 147.1 | 15.070 | 0.88 | 0.00 |
| 720 | 157.4 | 15.119 | 0.88 | 0.00 |
| 760 | 167.7 | 15.102 | 0.86 | 0.00 |
| 800 | 179.5 | 15.065 | 0.84 | 0.00 |
| 840 | 189.6 | 15.158 | 0.84 | 0.00 |
| 880 | 202.6 | 15.128 | 0.84 | 0.00 |
| 920 | 212.1 | 15.075 | 0.83 | 0.00 |
| 960 | 215.6 | 15.127 | 0.81 | 0.00 |
| 1000 | 235.0 | 15.217 | 0.81 | 0.00 |
| 1040 | 241.0 | 15.216 | 0.80 | 0.00 |
| 1080 | 253.3 | 15.204 | 0.79 | 0.00 |
| 1120 | 260.7 | 15.196 | 0.79 | 0.00 |
| 1160 | 280.2 | 15.411 | 0.77 | 0.00 |
| 1200 | 288.7 | 15.349 | 0.77 | 0.00 |
| 1240 | 294.4 | 15.280 | 0.77 | 0.00 |
| 1280 | 304.7 | 15.318 | 0.77 | 0.00 |
| 1320 | 322.3 | 15.304 | 0.75 | 0.00 |
| 1360 | 324.4 | 15.214 | 0.72 | 0.01 |
| 1400 | 344.8 | 15.274 | 0.69 | 0.01 |
| 1440 | 341.0 | 15.326 | 0.71 | 0.01 |
| 1480 | 360.3 | 15.297 | 0.69 | 0.01 |
| 1520 | 374.9 | 15.341 | 0.65 | 0.01 |
| 1560 | 386.9 | 15.463 | 0.65 | 0.01 |
| 1600 | 408.8 | 15.622 | 0.60 | 0.03 |
| 1640 | 418.6 | 15.701 | 0.54 | 0.06 |
| 1680 | 450.1 | 16.135 | 0.38 | 0.39 |
| 1720 | 480.9 | 16.860 | 0.20 | 1.36 |
| 1760 | 523.1 | 18.223 | 0.04 | 3.14 |
| 1800 | 538.9 | 19.246 | 0.01 | 5.94 |
| 1840 | 575.5 | 19.704 | -0.01 | 7.69 |
| 1880 | 598.9 | 20.682 | -0.01 | 8.34 |
| 1920 | 619.7 | 22.203 | -0.01 | 12.96 |

Read in the same way, the runs give:

| Run | Order lost (K) | Flows (K) |
| --- | --- | --- |
| 1 | 1760 | 1760 |
| 2 | 1680 | 1680 |
| 3 | 1720 | 1760 |

Over 3 independent heating runs the order was lost at 1720 ± 23 K. That error is the runs' scatter, and leaves out the potential's own. It is the standard error of the mean, or half the step between rows if that is larger.

### The crystal beside its own melt

A second copy of the box was melted, and cooled to 1240 K. That melt and the crystal were each followed there for 8 ps at zero pressure. The enthalpy is from the crystal at rest. Errors are from five blocks, and are doubled, since blocks so short are correlated.

|  | Enthalpy (meV/atom) | V (Å³/atom) |
| --- | --- | --- |
| Crystal | 325.8 ± 3.1 | 15.207 ± 0.050 |
| Melt | 429.4 ± 7.4 | 21.026 ± 0.167 |

So the heat of melting at that temperature is 429.4 − 325.8 = 104 ± 8 meV per atom, and the volume changes by 21.026/15.207 − 1 = 38%. A melt that is thick at that temperature may not have had time to settle, which those errors leave out.

A surface takes away the barrier to melting, so such a melt was stacked on a slab of the crystal 33.1 Å thick, cut across the a axis where that leaves the least dipole. That gave 864 atoms, 57.0 Å long, with two interfaces of 266 Å². Copies settled for 4 ps at each temperature and then ran for 40 ps at zero pressure. Melting takes up heat and freezing gives it out, so the enthalpy shows which side grows. The table has it in meV per atom, from the mean of each run's first three values.

| Time (ps) | 990 K | 1110 K | 1230 K | 1360 K | 1480 K | 1600 K |
| --- | --- | --- | --- | --- | --- | --- |
| 1 | -1.1 | 1.8 | 8.8 | 6.9 | 1.7 | -1.1 |
| 3 | -2.5 | -0.4 | -5.6 | -6.3 | 4.5 | -7.5 |
| 5 | 3.6 | -1.3 | -3.2 | -0.6 | -6.2 | 8.6 |
| 7 | 1.0 | -3.1 | -4.0 | 3.4 | -3.4 | 11.0 |
| 9 | 0.1 | 0.0 | -7.4 | -0.7 | -7.2 | 14.4 |
| 11 | -1.0 | -1.5 | -13.2 | -8.6 | 7.8 | 13.7 |
| 13 | -5.7 | 2.0 | -12.6 | -7.9 | -1.4 | 18.4 |
| 15 | -12.9 | -2.5 | -10.4 | -15.3 | -5.0 | 19.7 |
| 17 | -11.2 | -9.4 | -16.3 | -7.5 | -1.3 | 24.0 |
| 19 | -11.8 | -12.3 | -8.0 | -0.1 | -5.9 | 26.2 |
| 21 | -11.5 | -15.0 | -11.9 | -10.8 | -8.5 | 20.6 |
| 23 | -9.8 | -15.4 | 1.0 | -8.8 | -10.4 | 21.8 |
| 25 | -9.6 | -10.3 | -9.1 | -13.1 | -7.9 | 29.9 |
| 27 | -2.9 | -12.1 | -14.0 | -4.4 | 6.6 | 17.1 |
| 29 | -5.6 | -8.5 | -14.1 | -17.3 | 6.8 | 24.1 |
| 31 | -9.2 | -13.7 | -7.3 | -11.7 | 3.7 | 27.9 |
| 33 | -8.7 | -14.6 | -21.6 | -12.4 | -11.4 | 28.6 |
| 35 | -11.6 | -10.0 | -14.8 | -10.0 | -6.0 | 26.5 |
| 37 | -9.6 | -8.0 | -19.9 | -8.8 | -10.6 | 36.0 |
| 39 | -9.8 | -11.6 | -13.8 | -10.0 | -2.3 | 20.3 |

The mean of the last three values, over the heat of melting of 104 meV per atom, is the run's rise, which is about the share of the box that melted between those times. It misses what melted sooner, so it can be small in a hot run whose slab has gone. Its error is from the scatter between successive values, taken 1.6 times since they are correlated. The table also gives the share of each element's atoms in the slab that ended within 1.5 Å of where they began, and the share of the melt's atoms within 0.7 Å of the crystal's lattice, carried on beyond its faces, at the start and at the end. A run melts if its rise is over 6% and over twice its error. If instead no element kept 30% of its places, its slab counts as gone, by melting while it settled, provided that a colder run melted. Otherwise it has only left its places, as sliding would do too. It grows if half the melt ends on the lattice, or if the enthalpy fell by 6% and the share on the lattice rose by 10 points, since a cold melt also gives out heat by relaxing.

| T (K) | Rise (%) | O kept (%) | F kept (%) | Mn kept (%) | Sn kept (%) | Melt on the lattice (%) | Verdict |
| --- | --- | --- | --- | --- | --- | --- | --- |
| 990 | -10 ± 3 | 88 | 99 | 100 | 100 | 3 to 6 | steady |
| 1110 | -9 ± 3 | 66 | 92 | 97 | 98 | 4 to 6 | steady |
| 1230 | -16 ± 6 | 59 | 85 | 98 | 98 | 5 to 6 | steady |
| 1360 | -9 ± 6 | 44 | 72 | 89 | 94 | 3 to 5 | steady |
| 1480 | -6 ± 7 | 16 | 57 | 78 | 84 | 5 to 7 | steady |
| 1600 | 27 ± 6 | 0 | 0 | 0 | 0 | 3 to 2 | melts |

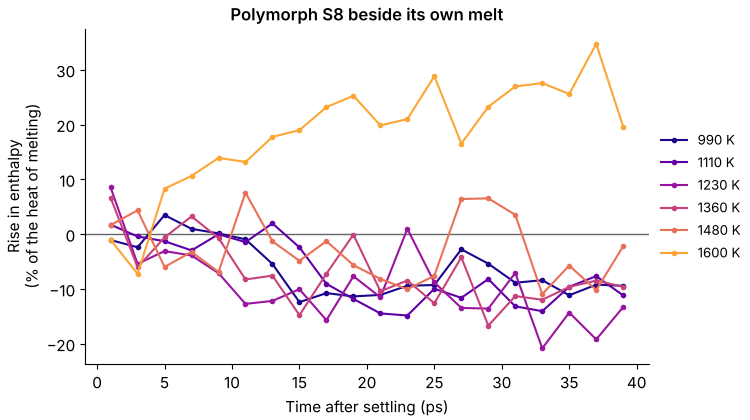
The enthalpy of a box of polymorph S8 and its melt against time, at 6 temperatures, from each run's start and as a share of the heat of melting. A rising line is melting, and a falling one is growth or a relaxing melt. A level line is a slab that neither melts nor grows, or one that has already gone.

Beside its own melt it melted from 1600 K, and at 1480 K did not clearly melt in 40 ps. It was never seen to grow, so the melting point may be well below 1600 K, and below runs in which the slab stood. A complex crystal grows far more slowly than it melts, and a slab this thin can melt a little below the bulk. This is melting to a liquid of the same composition, and a real sample may first split into other compounds, which takes longer than any of these runs.

### Runs at fixed temperatures

Independent runs began from the crystal at rest. Each settled for 10 ps and was measured for 20 ps at zero pressure, and then ran for 20 ps in its mean cell with a weak thermostat, so that the vibrations are undisturbed. The temperatures were chosen from the runs above. The enthalpy is measured from the crystal at rest, and errors are from five blocks.

| T set (K) | T found (K) | Enthalpy (meV/atom) | V (Å³/atom) | a (Å) | b (Å) | c (Å) | α (°) | β (°) | γ (°) |
| --- | --- | --- | --- | --- | --- | --- | --- | --- | --- |
| 300 | 298 | 79.6 ± 0.9 | 14.983 ± 0.009 | 8.138 ± 0.004 | 8.150 ± 0.003 | 8.133 ± 0.002 | 90.13 ± 0.20 | 89.84 ± 0.14 | 89.93 ± 0.13 |
| 600 | 589 | 155.0 ± 3.0 | 15.051 ± 0.017 | 8.154 ± 0.007 | 8.145 ± 0.010 | 8.160 ± 0.008 | 90.48 ± 0.06 | 90.24 ± 0.10 | 89.74 ± 0.16 |
| 900 | 907 | 238.6 ± 2.8 | 15.149 ± 0.017 | 8.173 ± 0.011 | 8.170 ± 0.019 | 8.171 ± 0.010 | 89.50 ± 0.22 | 89.65 ± 0.32 | 90.21 ± 0.18 |
| 1175 | 1170 | 309.7 ± 3.4 | 15.262 ± 0.028 | 8.206 ± 0.011 | 8.211 ± 0.012 | 8.159 ± 0.018 | 90.87 ± 0.29 | 89.54 ± 0.28 | 90.29 ± 0.31 |
| 1475 | 1467 | 389.1 ± 3.7 | 15.348 ± 0.038 | 8.197 ± 0.022 | 8.235 ± 0.017 | 8.189 ± 0.025 | 89.87 ± 0.16 | 90.07 ± 0.11 | 89.59 ± 0.32 |

A run that is still changing shows a drift. These are successive tenths of each measured stretch, as the enthalpy in meV per atom and V in Å³ per atom.

| Tenth | 300 K | 600 K | 900 K | 1175 K | 1475 K |
| --- | --- | --- | --- | --- | --- |
| 1 | 77.6, 14.974 | 152.1, 15.058 | 235.4, 15.165 | 313.1, 15.333 | 392.5, 15.369 |
| 2 | 79.8, 15.016 | 150.4, 15.087 | 246.9, 15.093 | 311.3, 15.324 | 401.7, 15.456 |
| 3 | 77.0, 14.931 | 149.2, 15.034 | 233.8, 15.221 | 316.4, 15.407 | 392.7, 15.469 |
| 4 | 76.8, 15.006 | 146.0, 15.023 | 229.8, 15.136 | 310.8, 15.251 | 401.4, 15.425 |
| 5 | 83.3, 14.970 | 157.1, 15.089 | 235.3, 14.992 | 298.7, 15.270 | 391.2, 15.318 |
| 6 | 78.1, 14.942 | 167.5, 15.126 | 236.3, 15.189 | 293.7, 15.127 | 389.8, 15.375 |
| 7 | 79.8, 14.991 | 165.0, 15.051 | 228.7, 15.188 | 313.3, 15.268 | 376.8, 15.211 |
| 8 | 79.5, 15.014 | 159.4, 15.014 | 243.3, 15.181 | 310.8, 15.214 | 382.0, 15.258 |
| 9 | 83.0, 14.985 | 151.3, 15.045 | 251.8, 15.119 | 314.7, 15.170 | 382.5, 15.282 |
| 10 | 81.5, 14.999 | 152.2, 14.987 | 244.6, 15.204 | 314.0, 15.253 | 380.7, 15.319 |

Straight lines were put through the runs at 300, 600, 900, 1175 and 1475 K. They take the two coldest runs, and further ones for as long as the framework stands, no element diffuses and the relaxed frame stays within 3 meV per atom of the coldest's (below). A line's slope is Σ (T − T̄) y / Σ (T − T̄)², where T is the temperature found and Σ (T − T̄)² = 852611 K². With y = ln V, the volume's expansion is 18.106/852611 = 21 ± 2 × 10⁻⁶/K. The same for a, b and c gives 7 ± 2, 10 ± 2 and 5 ± 2 × 10⁻⁶/K. With y the enthalpy in meV, the heat capacity is 225930/852611 = 0.2650 meV/K per atom, or 3.08 ± 0.04 k. The errors are from the blocks' errors, or from the points' scatter about the line where that is larger. These are means over that range with classical nuclei, and a classical harmonic crystal has exactly 3 k. Here O's order falls from 0.90 to 0.32, so the slopes need not be those of the undisturbed crystal at 300 K.

### Whether it survives

The last frame of each run was relaxed at 0 K, cell and all. A crystal that only vibrated returns to its starting energy, one that gathered defects ends above it, and an end below it is a lower structure or distortion that this box can hold. The framework counts as standing if the order's mean over the atoms is over 0.2 and some element's is over 0.3.

| T (K) | O order | F order | Mn order | Sn order | Mean order | Relaxed energy (meV/atom) | Relaxed V (Å³/atom) | Atoms off their sites |
| --- | --- | --- | --- | --- | --- | --- | --- | --- |
| 300 | 0.90 | 0.96 | 0.98 | 0.98 | 0.96 | 1.2 | 14.828 | 4 O |
| 600 | 0.88 | 0.87 | 0.97 | 0.97 | 0.89 | 2.5 | 14.898 | 15 O |
| 900 | 0.85 | 0.79 | 0.94 | 0.95 | 0.83 | 1.1 | 14.827 | 30 O |
| 1175 | 0.83 | 0.72 | 0.92 | 0.94 | 0.78 | 0.5 | 14.803 | 2 O |
| 1475 | 0.32 | 0.64 | 0.90 | 0.92 | 0.67 | -0.9 | 14.786 | 30 O |

The framework stood for 50 ps at 300, 600, 900, 1175 and 1475 K. That from 1475 K ended 0.9 meV per atom below the starting structure, with 30 atoms more than 0.7 Å from any starting site of their element. That from 600 K ended 2.5 meV per atom above the starting structure, with 15 atoms more than 0.7 Å from any starting site of their element, and 300, 900 and 1175 K gave a higher state too. Most O atoms were at some time over 1 Å from their first site at 300, 600, 900, 1175 and 1475 K, though no D was resolved. Wide swings, groups that turn or tilt, and a few hops can each do that. No element's own diffusion was resolved while the framework stood.

### Thermal motion

The atoms' paths were followed over the last 40 ps of each run.

The mean squared displacement of O, in Å²:

| Time (ps) | 300 K | 600 K | 900 K | 1175 K | 1475 K |
| --- | --- | --- | --- | --- | --- |
| 0.05 | 0.082 | 0.161 | 0.241 | 0.305 | 0.390 |
| 0.10 | 0.207 | 0.405 | 0.601 | 0.758 | 0.982 |
| 0.15 | 0.286 | 0.563 | 0.819 | 1.020 | 1.308 |
| 0.25 | 0.398 | 0.749 | 1.007 | 1.182 | 1.449 |
| 0.45 | 0.565 | 0.903 | 1.059 | 1.177 | 1.448 |
| 0.75 | 0.675 | 0.917 | 1.017 | 1.143 | 1.420 |
| 1.35 | 0.740 | 0.936 | 1.043 | 1.185 | 1.535 |
| 2.30 | 0.815 | 0.924 | 1.047 | 1.178 | 1.652 |
| 4.00 | 0.811 | 0.932 | 1.015 | 1.158 | 1.797 |
| 6.00 | 0.822 | 0.947 | 1.035 | 1.121 | 1.981 |
| 8.00 | 0.823 | 0.899 | 0.992 | 1.127 | 2.151 |
| 10.00 | 0.825 | 0.933 | 1.020 | 1.143 | 2.539 |
| 12.00 | 0.834 | 0.907 | 0.997 | 1.162 | 2.718 |
| 14.00 | 0.842 | 0.955 | 1.012 | 1.166 | 3.114 |
| 16.00 | 0.848 | 0.906 | 1.029 | 1.164 | 3.337 |

The mean squared displacement of F, in Å²:

| Time (ps) | 300 K | 600 K | 900 K | 1175 K | 1475 K |
| --- | --- | --- | --- | --- | --- |
| 0.05 | 0.055 | 0.108 | 0.162 | 0.211 | 0.266 |
| 0.10 | 0.113 | 0.220 | 0.325 | 0.420 | 0.522 |
| 0.15 | 0.138 | 0.268 | 0.394 | 0.516 | 0.635 |
| 0.25 | 0.153 | 0.289 | 0.418 | 0.551 | 0.704 |
| 0.45 | 0.133 | 0.239 | 0.335 | 0.457 | 0.609 |
| 0.75 | 0.124 | 0.226 | 0.330 | 0.438 | 0.573 |
| 1.35 | 0.136 | 0.248 | 0.353 | 0.474 | 0.618 |
| 2.30 | 0.137 | 0.245 | 0.347 | 0.470 | 0.610 |
| 4.00 | 0.136 | 0.245 | 0.343 | 0.447 | 0.595 |
| 6.00 | 0.135 | 0.241 | 0.338 | 0.437 | 0.591 |
| 8.00 | 0.131 | 0.231 | 0.335 | 0.445 | 0.586 |
| 10.00 | 0.126 | 0.231 | 0.333 | 0.446 | 0.595 |
| 12.00 | 0.129 | 0.237 | 0.336 | 0.435 | 0.581 |
| 14.00 | 0.133 | 0.232 | 0.337 | 0.437 | 0.586 |
| 16.00 | 0.132 | 0.230 | 0.346 | 0.443 | 0.594 |

The mean squared displacement of Mn, in Å²:

| Time (ps) | 300 K | 600 K | 900 K | 1175 K | 1475 K |
| --- | --- | --- | --- | --- | --- |
| 0.05 | 0.025 | 0.051 | 0.080 | 0.102 | 0.126 |
| 0.10 | 0.043 | 0.095 | 0.159 | 0.214 | 0.276 |
| 0.15 | 0.037 | 0.088 | 0.157 | 0.228 | 0.313 |
| 0.25 | 0.063 | 0.134 | 0.202 | 0.271 | 0.355 |
| 0.45 | 0.059 | 0.125 | 0.180 | 0.256 | 0.348 |
| 0.75 | 0.043 | 0.091 | 0.150 | 0.212 | 0.289 |
| 1.35 | 0.054 | 0.119 | 0.179 | 0.255 | 0.341 |
| 2.30 | 0.051 | 0.111 | 0.173 | 0.247 | 0.341 |
| 4.00 | 0.051 | 0.112 | 0.174 | 0.231 | 0.321 |
| 6.00 | 0.047 | 0.105 | 0.163 | 0.229 | 0.318 |
| 8.00 | 0.047 | 0.096 | 0.162 | 0.228 | 0.308 |
| 10.00 | 0.047 | 0.095 | 0.164 | 0.222 | 0.319 |
| 12.00 | 0.048 | 0.098 | 0.167 | 0.222 | 0.309 |
| 14.00 | 0.046 | 0.094 | 0.167 | 0.227 | 0.312 |
| 16.00 | 0.049 | 0.103 | 0.162 | 0.228 | 0.314 |

The mean squared displacement of Sn, in Å²:

| Time (ps) | 300 K | 600 K | 900 K | 1175 K | 1475 K |
| --- | --- | --- | --- | --- | --- |
| 0.05 | 0.011 | 0.021 | 0.033 | 0.042 | 0.053 |
| 0.10 | 0.025 | 0.052 | 0.080 | 0.106 | 0.130 |
| 0.15 | 0.039 | 0.082 | 0.127 | 0.170 | 0.209 |
| 0.25 | 0.050 | 0.110 | 0.173 | 0.240 | 0.304 |
| 0.45 | 0.046 | 0.097 | 0.137 | 0.202 | 0.275 |
| 0.75 | 0.035 | 0.074 | 0.118 | 0.164 | 0.213 |
| 1.35 | 0.046 | 0.098 | 0.141 | 0.203 | 0.265 |
| 2.30 | 0.044 | 0.092 | 0.133 | 0.192 | 0.261 |
| 4.00 | 0.043 | 0.095 | 0.135 | 0.179 | 0.240 |
| 6.00 | 0.040 | 0.088 | 0.127 | 0.168 | 0.234 |
| 8.00 | 0.038 | 0.079 | 0.124 | 0.179 | 0.222 |
| 10.00 | 0.038 | 0.079 | 0.122 | 0.172 | 0.238 |
| 12.00 | 0.040 | 0.082 | 0.124 | 0.171 | 0.237 |
| 14.00 | 0.040 | 0.075 | 0.129 | 0.159 | 0.236 |
| 16.00 | 0.039 | 0.086 | 0.131 | 0.180 | 0.229 |

U is the variance of an atom's position along one direction, for the atoms that kept to one site, with their mean position over each picosecond within 1 Å of it, and B = 8π²U is the thermal factor that diffraction would measure. Their errors are from the scatter among copies of one site, and from how far the run was off its temperature, and are doubled, since the copies don't move independently. The counts and the furthest move compare an atom's mean position in the last picosecond with that in the first, so they leave out vibration and fast turning. D is a sixth of the slope of the mean squared displacement, between a tenth and four tenths of the run. It is resolved if it's over three times its error, from resampling the atoms, and ten atoms went beyond 2 Å, or if it's over twice its error and five went beyond 6 Å. The element then diffuses if two went beyond 6 Å, and otherwise D is an upper limit. Short of that, it changes place if any atom went beyond 2 Å, and strays if over a quarter of its atoms didn't keep to one site. Otherwise it vibrates, off its site if half its atoms ended over 0.5 Å from any.

| T (K) | Element | Atoms | Kept one site | Median from a site (Å) | U (Å²) | B (Å²) | Over 2 Å | Over 6 Å | Furthest (Å) | D (cm²/s) | Verdict |
| --- | --- | --- | --- | --- | --- | --- | --- | --- | --- | --- | --- |
| 300 | O | 32 | 0 | 0.53 | none | none | 0 | 0 | 1.0 | not resolved | strays |
| 300 | F | 192 | 192 | 0.22 | 0.0216 ± 0.0003 | 1.71 ± 0.02 | 0 | 0 | 0.3 | not resolved | vibrates |
| 300 | Mn | 32 | 32 | 0.02 | 0.0077 ± 0.0002 | 0.61 ± 0.01 | 0 | 0 | 0.1 | not resolved | vibrates |
| 300 | Sn | 32 | 32 | 0.02 | 0.0064 ± 0.0002 | 0.50 ± 0.01 | 0 | 0 | 0.1 | not resolved | vibrates |
| 600 | O | 32 | 0 | 0.49 | none | none | 0 | 0 | 0.7 | not resolved | strays |
| 600 | F | 192 | 192 | 0.22 | 0.0385 ± 0.0014 | 3.04 ± 0.11 | 0 | 0 | 0.2 | not resolved | vibrates |
| 600 | Mn | 32 | 32 | 0.04 | 0.0167 ± 0.0007 | 1.32 ± 0.05 | 0 | 0 | 0.1 | not resolved | vibrates |
| 600 | Sn | 32 | 32 | 0.03 | 0.0134 ± 0.0006 | 1.06 ± 0.05 | 0 | 0 | 0.1 | not resolved | vibrates |
| 900 | O | 32 | 0 | 0.56 | none | none | 0 | 0 | 0.6 | not resolved | strays |
| 900 | F | 192 | 192 | 0.23 | 0.0555 ± 0.0010 | 4.39 ± 0.08 | 0 | 0 | 0.2 | not resolved | vibrates |
| 900 | Mn | 32 | 32 | 0.05 | 0.0266 ± 0.0006 | 2.10 ± 0.05 | 0 | 0 | 0.1 | not resolved | vibrates |
| 900 | Sn | 32 | 32 | 0.04 | 0.0205 ± 0.0005 | 1.62 ± 0.04 | 0 | 0 | 0.1 | not resolved | vibrates |
| 1175 | O | 32 | 0 | 0.54 | none | none | 0 | 0 | 0.7 | not resolved | strays |
| 1175 | F | 192 | 192 | 0.20 | 0.0739 ± 0.0008 | 5.84 ± 0.06 | 0 | 0 | 0.3 | not resolved | vibrates |
| 1175 | Mn | 32 | 32 | 0.06 | 0.0376 ± 0.0007 | 2.97 ± 0.06 | 0 | 0 | 0.2 | not resolved | vibrates |
| 1175 | Sn | 32 | 32 | 0.06 | 0.0288 ± 0.0006 | 2.27 ± 0.05 | 0 | 0 | 0.2 | not resolved | vibrates |
| 1475 | O | 32 | 0 | 1.91 | none | none | 8 | 0 | 4.6 | not resolved | changes place |
| 1475 | F | 192 | 191 | 0.25 | 0.0974 ± 0.0016 | 7.69 ± 0.13 | 0 | 0 | 0.4 | not resolved | vibrates |
| 1475 | Mn | 32 | 32 | 0.09 | 0.0514 ± 0.0012 | 4.06 ± 0.10 | 0 | 0 | 0.3 | not resolved | vibrates |
| 1475 | Sn | 32 | 32 | 0.11 | 0.0384 ± 0.0011 | 3.03 ± 0.09 | 0 | 0 | 0.2 | not resolved | vibrates |

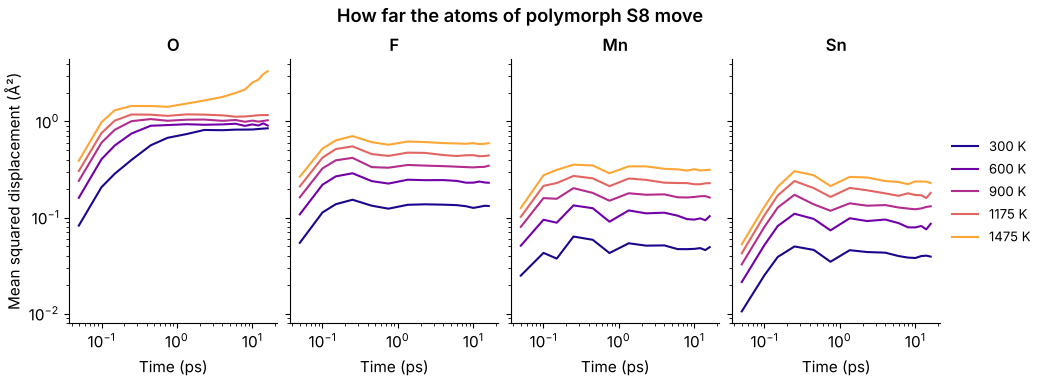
Each element's mean squared displacement against time in polymorph S8, with no defects put in. A level line is bounded motion, such as vibration or a group's turning, and one that keeps rising is hopping, diffusion or the sliding of layers or chains.

### Radial distributions

g(r) is the density of one element's atoms at a distance r from another's, over their mean density. It was gathered in the mean cell in steps of 0.05 Å, and is printed in steps of 0.1 Å from the first that isn't empty.

At 300 K:

| r (Å) | O–O | O–F | O–Mn | O–Sn | F–F | F–Mn | F–Sn | Mn–Mn | Mn–Sn | Sn–Sn |
| --- | --- | --- | --- | --- | --- | --- | --- | --- | --- | --- |
| 1.15 | 34.97 | 0 | 0 | 0 | 0 | 0 | 0 | 0 | 0 | 0 |
| 1.25 | 39.29 | 0 | 0 | 0 | 0 | 0 | 0 | 0 | 0 | 0 |
| 1.35 | 0 | 0 | 0 | 0 | 0 | 0 | 0 | 0 | 0 | 0 |
| 1.45 | 0 | 0 | 0 | 0 | 0 | 0 | 0 | 0 | 0 | 0 |
| 1.55 | 0 | 0 | 0 | 0 | 0 | 0 | 0 | 0 | 0 | 0 |
| 1.65 | 0 | 0 | 0 | 0 | 0 | 0 | 0 | 0 | 0 | 0 |
| 1.75 | 0 | 0 | 0 | 0 | 0 | 0 | 0 | 0 | 0 | 0 |
| 1.85 | 0 | 0 | 0 | 0 | 0 | 0 | 1.49 | 0 | 0 | 0 |
| 1.95 | 0 | 0 | 0 | 0 | 0 | 0.76 | 21.51 | 0 | 0 | 0 |
| 2.05 | 0 | 0 | 0 | 0 | 0 | 7.77 | 4.81 | 0 | 0 | 0 |
| 2.15 | 0 | 0 | 0 | 0 | 0 | 10.94 | 0.03 | 0 | 0 | 0 |
| 2.25 | 0 | 0.05 | 0 | 0 | 0 | 3.64 | 0 | 0 | 0 | 0 |
| 2.35 | 0 | 0.53 | 0 | 0 | 0 | 0.46 | 0 | 0 | 0 | 0 |
| 2.45 | 0 | 1.79 | 0 | 0 | 0.06 | 0.04 | 0 | 0 | 0 | 0 |
| 2.55 | 0 | 3.33 | 0.06 | 0 | 0.62 | 0 | 0 | 0 | 0 | 0 |
| 2.65 | 0 | 3.79 | 0.20 | 0 | 2.30 | 0 | 0 | 0 | 0 | 0 |
| 2.75 | 0 | 3.28 | 0.55 | 0 | 3.97 | 0 | 0 | 0 | 0 | 0 |
| 2.85 | 0 | 2.39 | 1.30 | 0.11 | 3.74 | 0 | 0 | 0 | 0 | 0 |
| 2.95 | 0 | 1.87 | 2.11 | 0.67 | 2.66 | 0 | 0 | 0 | 0 | 0 |
| 3.05 | 0 | 1.43 | 2.83 | 2.32 | 1.77 | 0 | 0 | 0 | 0 | 0 |
| 3.15 | 0 | 1.22 | 3.08 | 3.93 | 1.14 | 0 | 0 | 0 | 0 | 0 |
| 3.25 | 0 | 1.12 | 3.31 | 4.49 | 0.66 | 0 | 0 | 0 | 0 | 0 |
| 3.35 | 0 | 1.19 | 2.82 | 4.02 | 0.29 | 0 | 0 | 0 | 0 | 0 |
| 3.45 | 0 | 1.10 | 2.62 | 2.74 | 0.15 | 0 | 0 | 0 | 0 | 0 |
| 3.55 | 0 | 0.94 | 2.41 | 2.40 | 0.16 | 0 | 0 | 0 | 0 | 0 |
| 3.65 | 0 | 0.64 | 2.46 | 2.35 | 0.22 | 0 | 0 | 0 | 0 | 0 |
| 3.75 | 0 | 0.39 | 2.87 | 2.36 | 0.35 | 0 | 0 | 0 | 0 | 0 |
| 3.85 | 0 | 0.12 | 2.83 | 2.21 | 0.91 | 0.01 | 0 | 0 | 0.35 | 0 |
| 3.95 | 0 | 0.04 | 2.61 | 2.31 | 1.24 | 0.04 | 0.01 | 0 | 6.49 | 0 |
| 4.05 | 0 | 0.02 | 1.83 | 1.78 | 0.74 | 0.15 | 0.08 | 0 | 18.89 | 0 |
| 4.15 | 0 | 0.07 | 0.87 | 1.31 | 0.86 | 0.61 | 0.29 | 0 | 11.02 | 0 |
| 4.25 | 0 | 0.22 | 0.34 | 0.69 | 0.93 | 1.59 | 0.94 | 0 | 1.91 | 0 |
| 4.35 | 0 | 0.53 | 0.10 | 0.42 | 0.65 | 3.24 | 2.10 | 0 | 0.16 | 0 |
| 4.45 | 0 | 1.00 | 0.02 | 0.06 | 0.45 | 4.54 | 3.49 | 0 | 0.01 | 0 |
| 4.55 | 0.01 | 1.46 | 0 | 0.01 | 0.55 | 4.63 | 4.25 | 0 | 0 | 0 |
| 4.65 | 0.01 | 1.66 | 0 | 0 | 0.80 | 3.56 | 3.97 | 0 | 0 | 0 |
| 4.75 | 0.08 | 1.64 | 0 | 0 | 1.25 | 1.86 | 2.83 | 0 | 0 | 0 |
| 4.85 | 0.27 | 1.51 | 0 | 0 | 1.70 | 0.67 | 1.58 | 0 | 0 | 0 |
| 4.95 | 0.48 | 1.41 | 0 | 0 | 1.91 | 0.18 | 0.66 | 0 | 0 | 0 |
| 5.05 | 0.98 | 1.29 | 0 | 0 | 1.84 | 0.03 | 0.19 | 0 | 0 | 0 |
| 5.15 | 1.58 | 1.24 | 0 | 0 | 1.52 | 0.01 | 0.04 | 0.01 | 0 | 0 |
| 5.25 | 1.76 | 1.26 | 0 | 0 | 1.05 | 0 | 0.01 | 0 | 0 | 0 |
| 5.35 | 2.09 | 1.21 | 0 | 0 | 0.77 | 0 | 0 | 0.05 | 0 | 0.07 |
| 5.45 | 1.90 | 1.09 | 0 | 0 | 0.72 | 0 | 0.02 | 0.79 | 0 | 0.82 |
| 5.55 | 2.14 | 0.95 | 0 | 0 | 0.91 | 0.03 | 0.09 | 3.43 | 0 | 3.80 |
| 5.65 | 1.73 | 0.79 | 0 | 0.01 | 1.16 | 0.11 | 0.27 | 8.68 | 0 | 8.72 |
| 5.75 | 1.68 | 0.67 | 0 | 0.04 | 1.19 | 0.38 | 0.67 | 12.08 | 0 | 11.42 |
| 5.85 | 1.62 | 0.63 | 0.04 | 0.12 | 1.07 | 1.07 | 1.29 | 9.16 | 0 | 8.99 |
| 5.95 | 1.62 | 0.66 | 0.18 | 0.35 | 0.83 | 2.52 | 1.94 | 3.83 | 0 | 4.03 |

At 600 K:

| r (Å) | O–O | O–F | O–Mn | O–Sn | F–F | F–Mn | F–Sn | Mn–Mn | Mn–Sn | Sn–Sn |
| --- | --- | --- | --- | --- | --- | --- | --- | --- | --- | --- |
| 1.15 | 35.69 | 0 | 0 | 0 | 0 | 0 | 0 | 0 | 0 | 0 |
| 1.25 | 38.88 | 0 | 0 | 0 | 0 | 0 | 0 | 0 | 0 | 0 |
| 1.35 | 0 | 0 | 0 | 0 | 0 | 0 | 0 | 0 | 0 | 0 |
| 1.45 | 0 | 0 | 0 | 0 | 0 | 0 | 0 | 0 | 0 | 0 |
| 1.55 | 0 | 0 | 0 | 0 | 0 | 0 | 0 | 0 | 0 | 0 |
| 1.65 | 0 | 0 | 0 | 0 | 0 | 0 | 0 | 0 | 0 | 0 |
| 1.75 | 0 | 0 | 0 | 0 | 0 | 0 | 0 | 0 | 0 | 0 |
| 1.85 | 0 | 0 | 0 | 0 | 0 | 0.11 | 3.30 | 0 | 0 | 0 |
| 1.95 | 0 | 0 | 0 | 0 | 0 | 1.78 | 16.85 | 0 | 0 | 0 |
| 2.05 | 0 | 0 | 0 | 0 | 0 | 6.79 | 7.12 | 0 | 0 | 0 |
| 2.15 | 0 | 0.03 | 0 | 0 | 0 | 8.09 | 0.53 | 0 | 0 | 0 |
| 2.25 | 0 | 0.36 | 0 | 0 | 0 | 4.55 | 0.01 | 0 | 0 | 0 |
| 2.35 | 0 | 1.03 | 0.04 | 0 | 0.05 | 1.60 | 0 | 0 | 0 | 0 |
| 2.45 | 0 | 2.07 | 0.12 | 0 | 0.32 | 0.35 | 0 | 0 | 0 | 0 |
| 2.55 | 0 | 2.80 | 0.27 | 0 | 1.21 | 0.10 | 0 | 0 | 0 | 0 |
| 2.65 | 0 | 3.05 | 0.43 | 0.01 | 2.38 | 0.01 | 0 | 0 | 0 | 0 |
| 2.75 | 0 | 2.82 | 0.93 | 0.09 | 3.18 | 0 | 0 | 0 | 0 | 0 |
| 2.85 | 0 | 2.37 | 1.56 | 0.32 | 3.11 | 0 | 0 | 0 | 0 | 0 |
| 2.95 | 0 | 2.01 | 2.01 | 1.26 | 2.49 | 0 | 0 | 0 | 0 | 0 |
| 3.05 | 0 | 1.65 | 2.28 | 2.31 | 1.78 | 0 | 0 | 0 | 0 | 0 |
| 3.15 | 0 | 1.36 | 2.51 | 3.26 | 1.20 | 0 | 0 | 0 | 0 | 0 |
| 3.25 | 0 | 1.19 | 2.85 | 3.72 | 0.81 | 0 | 0 | 0 | 0 | 0 |
| 3.35 | 0 | 1.12 | 2.79 | 3.21 | 0.50 | 0 | 0 | 0 | 0 | 0 |
| 3.45 | 0 | 1.04 | 2.80 | 3.37 | 0.34 | 0 | 0 | 0 | 0 | 0 |
| 3.55 | 0 | 0.93 | 2.79 | 2.68 | 0.29 | 0 | 0 | 0 | 0 | 0 |
| 3.65 | 0 | 0.66 | 2.77 | 2.71 | 0.30 | 0.01 | 0 | 0 | 0 | 0 |
| 3.75 | 0 | 0.41 | 2.66 | 2.62 | 0.43 | 0.01 | 0 | 0 | 0.11 | 0 |
| 3.85 | 0 | 0.22 | 2.62 | 2.09 | 0.83 | 0.06 | 0.03 | 0 | 1.81 | 0 |
| 3.95 | 0 | 0.10 | 2.10 | 1.84 | 1.01 | 0.24 | 0.09 | 0 | 7.84 | 0 |
| 4.05 | 0 | 0.11 | 1.67 | 1.65 | 0.77 | 0.51 | 0.27 | 0 | 13.47 | 0 |
| 4.15 | 0 | 0.20 | 1.14 | 1.31 | 0.77 | 1.05 | 0.68 | 0 | 10.30 | 0 |
| 4.25 | 0 | 0.38 | 0.53 | 0.92 | 0.83 | 1.90 | 1.28 | 0 | 4.24 | 0 |
| 4.35 | 0 | 0.63 | 0.32 | 0.49 | 0.81 | 2.90 | 2.17 | 0 | 0.89 | 0 |
| 4.45 | 0.01 | 0.96 | 0.13 | 0.19 | 0.71 | 3.57 | 2.87 | 0 | 0.18 | 0 |
| 4.55 | 0.06 | 1.21 | 0.04 | 0.08 | 0.77 | 3.70 | 3.36 | 0 | 0.03 | 0 |
| 4.65 | 0.12 | 1.42 | 0.01 | 0.01 | 0.97 | 3.06 | 3.32 | 0 | 0.01 | 0 |
| 4.75 | 0.26 | 1.49 | 0 | 0.01 | 1.21 | 2.10 | 2.64 | 0 | 0 | 0 |
| 4.85 | 0.47 | 1.47 | 0 | 0 | 1.42 | 1.19 | 1.81 | 0 | 0 | 0 |
| 4.95 | 0.75 | 1.40 | 0 | 0 | 1.53 | 0.56 | 1.06 | 0 | 0 | 0 |
| 5.05 | 1.21 | 1.39 | 0 | 0 | 1.51 | 0.21 | 0.53 | 0.01 | 0 | 0 |
| 5.15 | 1.18 | 1.32 | 0 | 0 | 1.37 | 0.08 | 0.23 | 0.03 | 0 | 0.02 |
| 5.25 | 1.55 | 1.22 | 0 | 0 | 1.19 | 0.03 | 0.08 | 0.20 | 0 | 0.11 |
| 5.35 | 1.80 | 1.18 | 0 | 0 | 1.05 | 0.02 | 0.06 | 0.63 | 0 | 0.51 |
| 5.45 | 1.80 | 1.08 | 0 | 0 | 0.96 | 0.06 | 0.12 | 1.76 | 0 | 1.67 |
| 5.55 | 1.75 | 0.94 | 0 | 0.02 | 0.99 | 0.14 | 0.25 | 4.18 | 0 | 4.33 |
| 5.65 | 1.75 | 0.87 | 0.01 | 0.04 | 1.02 | 0.32 | 0.48 | 7.31 | 0 | 7.51 |
| 5.75 | 1.77 | 0.73 | 0.05 | 0.10 | 1.03 | 0.67 | 0.81 | 8.84 | 0 | 9.11 |
| 5.85 | 1.76 | 0.72 | 0.15 | 0.25 | 0.99 | 1.32 | 1.23 | 7.79 | 0 | 7.78 |
| 5.95 | 1.57 | 0.72 | 0.30 | 0.57 | 0.89 | 2.15 | 1.67 | 4.98 | 0 | 4.86 |

At 900 K:

| r (Å) | O–O | O–F | O–Mn | O–Sn | F–F | F–Mn | F–Sn | Mn–Mn | Mn–Sn | Sn–Sn |
| --- | --- | --- | --- | --- | --- | --- | --- | --- | --- | --- |
| 1.15 | 37.86 | 0 | 0 | 0 | 0 | 0 | 0 | 0 | 0 | 0 |
| 1.25 | 36.48 | 0 | 0 | 0 | 0 | 0 | 0 | 0 | 0 | 0 |
| 1.35 | 0.70 | 0 | 0 | 0 | 0 | 0 | 0 | 0 | 0 | 0 |
| 1.45 | 0 | 0 | 0 | 0 | 0 | 0 | 0 | 0 | 0 | 0 |
| 1.55 | 0 | 0 | 0 | 0 | 0 | 0 | 0 | 0 | 0 | 0 |
| 1.65 | 0 | 0 | 0 | 0 | 0 | 0 | 0 | 0 | 0 | 0 |
| 1.75 | 0 | 0 | 0 | 0 | 0 | 0 | 0.07 | 0 | 0 | 0 |
| 1.85 | 0 | 0 | 0 | 0 | 0 | 0.27 | 4.13 | 0 | 0 | 0 |
| 1.95 | 0 | 0 | 0 | 0 | 0 | 2.36 | 14.50 | 0 | 0 | 0 |
| 2.05 | 0 | 0.01 | 0 | 0 | 0 | 6.13 | 7.73 | 0 | 0 | 0 |
| 2.15 | 0 | 0.09 | 0 | 0 | 0 | 6.51 | 1.32 | 0 | 0 | 0 |
| 2.25 | 0 | 0.50 | 0.04 | 0 | 0.03 | 4.27 | 0.10 | 0 | 0 | 0 |
| 2.35 | 0 | 1.28 | 0.07 | 0 | 0.17 | 2.15 | 0 | 0 | 0 | 0 |
| 2.45 | 0 | 2.11 | 0.23 | 0 | 0.59 | 1.00 | 0 | 0 | 0 | 0 |
| 2.55 | 0 | 2.55 | 0.33 | 0.02 | 1.44 | 0.29 | 0 | 0 | 0 | 0 |
| 2.65 | 0 | 2.76 | 0.60 | 0.08 | 2.25 | 0.12 | 0 | 0 | 0 | 0 |
| 2.75 | 0 | 2.54 | 1.08 | 0.25 | 2.77 | 0.05 | 0 | 0 | 0 | 0 |
| 2.85 | 0 | 2.25 | 1.62 | 0.72 | 2.79 | 0.01 | 0 | 0 | 0 | 0 |
| 2.95 | 0 | 1.90 | 1.81 | 1.11 | 2.29 | 0 | 0 | 0 | 0 | 0 |
| 3.05 | 0 | 1.69 | 2.21 | 2.21 | 1.76 | 0 | 0 | 0 | 0 | 0 |
| 3.15 | 0 | 1.45 | 2.48 | 2.89 | 1.25 | 0 | 0 | 0 | 0 | 0 |
| 3.25 | 0 | 1.25 | 2.71 | 3.16 | 0.89 | 0 | 0 | 0 | 0 | 0 |
| 3.35 | 0 | 1.18 | 2.80 | 3.09 | 0.63 | 0 | 0 | 0 | 0 | 0 |
| 3.45 | 0 | 1.06 | 2.51 | 3.46 | 0.47 | 0 | 0 | 0 | 0 | 0 |
| 3.55 | 0 | 0.89 | 2.71 | 3.03 | 0.41 | 0.01 | 0 | 0 | 0 | 0 |
| 3.65 | 0 | 0.68 | 2.70 | 2.61 | 0.39 | 0.03 | 0.01 | 0 | 0.06 | 0 |
| 3.75 | 0 | 0.44 | 2.75 | 2.52 | 0.50 | 0.09 | 0.03 | 0 | 0.52 | 0 |
| 3.85 | 0 | 0.30 | 2.34 | 2.09 | 0.79 | 0.17 | 0.09 | 0 | 2.89 | 0 |
| 3.95 | 0 | 0.21 | 1.99 | 1.81 | 0.91 | 0.40 | 0.21 | 0 | 7.60 | 0 |
| 4.05 | 0 | 0.22 | 1.56 | 1.71 | 0.80 | 0.77 | 0.46 | 0 | 10.81 | 0 |
| 4.15 | 0 | 0.27 | 1.24 | 1.27 | 0.75 | 1.31 | 0.86 | 0 | 9.21 | 0 |
| 4.25 | 0.01 | 0.44 | 0.77 | 0.94 | 0.79 | 1.96 | 1.48 | 0 | 4.89 | 0 |
| 4.35 | 0.01 | 0.67 | 0.51 | 0.54 | 0.82 | 2.57 | 2.10 | 0 | 2.03 | 0 |
| 4.45 | 0.03 | 0.93 | 0.22 | 0.31 | 0.84 | 3.02 | 2.51 | 0 | 0.68 | 0 |
| 4.55 | 0.12 | 1.12 | 0.11 | 0.16 | 0.91 | 3.06 | 2.79 | 0 | 0.17 | 0 |
| 4.65 | 0.17 | 1.37 | 0.05 | 0.10 | 1.01 | 2.71 | 2.79 | 0 | 0.08 | 0 |
| 4.75 | 0.39 | 1.33 | 0.02 | 0.03 | 1.16 | 2.06 | 2.40 | 0 | 0.01 | 0 |
| 4.85 | 0.65 | 1.45 | 0.01 | 0.01 | 1.28 | 1.46 | 1.85 | 0 | 0 | 0 |
| 4.95 | 0.81 | 1.43 | 0 | 0 | 1.33 | 0.84 | 1.32 | 0.02 | 0 | 0 |
| 5.05 | 0.98 | 1.38 | 0 | 0 | 1.36 | 0.47 | 0.80 | 0.05 | 0 | 0.02 |
| 5.15 | 1.22 | 1.30 | 0 | 0.01 | 1.29 | 0.22 | 0.48 | 0.17 | 0 | 0.08 |
| 5.25 | 1.42 | 1.19 | 0 | 0.01 | 1.21 | 0.10 | 0.25 | 0.42 | 0 | 0.39 |
| 5.35 | 1.51 | 1.18 | 0 | 0 | 1.12 | 0.08 | 0.18 | 1.22 | 0 | 1.04 |
| 5.45 | 1.61 | 1.08 | 0.01 | 0.01 | 1.07 | 0.14 | 0.23 | 2.64 | 0 | 2.38 |
| 5.55 | 1.75 | 0.98 | 0.04 | 0.04 | 1.05 | 0.25 | 0.38 | 4.32 | 0 | 4.40 |
| 5.65 | 1.81 | 0.92 | 0.06 | 0.09 | 1.02 | 0.47 | 0.57 | 5.95 | 0 | 6.20 |
| 5.75 | 1.84 | 0.79 | 0.16 | 0.20 | 0.99 | 0.81 | 0.83 | 6.78 | 0 | 7.43 |
| 5.85 | 1.84 | 0.75 | 0.25 | 0.37 | 0.96 | 1.36 | 1.16 | 6.49 | 0 | 6.79 |
| 5.95 | 1.72 | 0.76 | 0.42 | 0.56 | 0.92 | 1.85 | 1.56 | 5.08 | 0 | 4.82 |

At 1175 K:

| r (Å) | O–O | O–F | O–Mn | O–Sn | F–F | F–Mn | F–Sn | Mn–Mn | Mn–Sn | Sn–Sn |
| --- | --- | --- | --- | --- | --- | --- | --- | --- | --- | --- |
| 1.15 | 37.65 | 0 | 0 | 0 | 0 | 0 | 0 | 0 | 0 | 0 |
| 1.25 | 36.60 | 0 | 0 | 0 | 0 | 0 | 0 | 0 | 0 | 0 |
| 1.35 | 1.25 | 0 | 0 | 0 | 0 | 0 | 0 | 0 | 0 | 0 |
| 1.45 | 0 | 0 | 0 | 0 | 0 | 0 | 0 | 0 | 0 | 0 |
| 1.55 | 0 | 0 | 0 | 0 | 0 | 0 | 0 | 0 | 0 | 0 |
| 1.65 | 0 | 0 | 0 | 0 | 0 | 0 | 0 | 0 | 0 | 0 |
| 1.75 | 0 | 0 | 0 | 0 | 0 | 0.03 | 0.17 | 0 | 0 | 0 |
| 1.85 | 0 | 0 | 0 | 0 | 0 | 0.52 | 4.74 | 0 | 0 | 0 |
| 1.95 | 0 | 0.01 | 0 | 0 | 0 | 2.64 | 12.82 | 0 | 0 | 0 |
| 2.05 | 0 | 0.05 | 0.02 | 0 | 0 | 5.51 | 7.81 | 0 | 0 | 0 |
| 2.15 | 0 | 0.21 | 0.06 | 0 | 0.01 | 5.52 | 2.00 | 0 | 0 | 0 |
| 2.25 | 0 | 0.68 | 0.15 | 0 | 0.06 | 4.10 | 0.31 | 0 | 0 | 0 |
| 2.35 | 0 | 1.26 | 0.12 | 0 | 0.29 | 2.37 | 0.04 | 0 | 0 | 0 |
| 2.45 | 0 | 2.00 | 0.24 | 0 | 0.76 | 1.22 | 0 | 0 | 0 | 0 |
| 2.55 | 0 | 2.46 | 0.48 | 0.07 | 1.49 | 0.60 | 0 | 0 | 0 | 0 |
| 2.65 | 0 | 2.52 | 0.87 | 0.10 | 2.11 | 0.28 | 0 | 0 | 0 | 0 |
| 2.75 | 0 | 2.39 | 1.09 | 0.29 | 2.57 | 0.12 | 0 | 0 | 0 | 0 |
| 2.85 | 0 | 2.08 | 1.47 | 0.66 | 2.52 | 0.05 | 0 | 0 | 0 | 0 |
| 2.95 | 0 | 1.98 | 1.73 | 1.29 | 2.22 | 0.02 | 0 | 0 | 0 | 0 |
| 3.05 | 0 | 1.68 | 2.23 | 1.82 | 1.69 | 0.01 | 0 | 0 | 0 | 0 |
| 3.15 | 0 | 1.44 | 2.24 | 2.54 | 1.31 | 0 | 0 | 0 | 0 | 0 |
| 3.25 | 0 | 1.31 | 2.59 | 3.36 | 0.95 | 0.01 | 0 | 0 | 0 | 0 |
| 3.35 | 0 | 1.20 | 2.61 | 3.19 | 0.72 | 0.01 | 0 | 0 | 0 | 0 |
| 3.45 | 0 | 1.05 | 2.93 | 3.18 | 0.56 | 0.02 | 0 | 0 | 0.01 | 0 |
| 3.55 | 0 | 0.89 | 2.54 | 3.17 | 0.47 | 0.03 | 0.01 | 0 | 0.04 | 0 |
| 3.65 | 0 | 0.73 | 2.46 | 2.71 | 0.44 | 0.08 | 0.04 | 0 | 0.18 | 0 |
| 3.75 | 0.01 | 0.52 | 2.38 | 2.38 | 0.55 | 0.15 | 0.07 | 0 | 0.96 | 0 |
| 3.85 | 0.01 | 0.34 | 2.26 | 2.09 | 0.75 | 0.32 | 0.15 | 0 | 3.31 | 0 |
| 3.95 | 0.01 | 0.31 | 2.04 | 1.77 | 0.88 | 0.55 | 0.35 | 0 | 7.15 | 0 |
| 4.05 | 0.01 | 0.31 | 1.58 | 1.56 | 0.79 | 0.84 | 0.58 | 0 | 9.27 | 0 |
| 4.15 | 0.02 | 0.35 | 1.27 | 1.27 | 0.76 | 1.42 | 0.99 | 0 | 8.32 | 0 |
| 4.25 | 0.03 | 0.48 | 0.85 | 0.92 | 0.79 | 1.93 | 1.45 | 0 | 5.18 | 0 |
| 4.35 | 0.09 | 0.69 | 0.64 | 0.76 | 0.85 | 2.30 | 1.87 | 0 | 2.70 | 0 |
| 4.45 | 0.09 | 0.87 | 0.37 | 0.44 | 0.91 | 2.61 | 2.34 | 0 | 1.15 | 0 |
| 4.55 | 0.17 | 1.02 | 0.20 | 0.22 | 0.95 | 2.73 | 2.47 | 0 | 0.49 | 0 |
| 4.65 | 0.34 | 1.24 | 0.11 | 0.15 | 1.02 | 2.48 | 2.47 | 0 | 0.19 | 0 |
| 4.75 | 0.48 | 1.33 | 0.05 | 0.07 | 1.12 | 2.05 | 2.30 | 0.01 | 0.05 | 0 |
| 4.85 | 0.69 | 1.35 | 0.03 | 0.02 | 1.20 | 1.51 | 1.83 | 0.02 | 0.03 | 0.01 |
| 4.95 | 0.75 | 1.40 | 0.02 | 0.02 | 1.24 | 1.05 | 1.38 | 0.06 | 0.01 | 0.01 |
| 5.05 | 1.04 | 1.35 | 0.01 | 0.01 | 1.24 | 0.64 | 0.97 | 0.13 | 0 | 0.04 |
| 5.15 | 1.24 | 1.30 | 0 | 0.01 | 1.24 | 0.38 | 0.65 | 0.32 | 0 | 0.26 |
| 5.25 | 1.48 | 1.22 | 0 | 0.01 | 1.19 | 0.24 | 0.42 | 0.80 | 0 | 0.53 |
| 5.35 | 1.56 | 1.15 | 0.01 | 0.02 | 1.15 | 0.20 | 0.36 | 1.65 | 0 | 1.32 |
| 5.45 | 1.55 | 1.10 | 0.01 | 0.03 | 1.11 | 0.23 | 0.37 | 2.75 | 0 | 2.60 |
| 5.55 | 1.64 | 1.01 | 0.04 | 0.08 | 1.07 | 0.36 | 0.44 | 3.94 | 0 | 4.30 |
| 5.65 | 1.60 | 0.95 | 0.12 | 0.18 | 1.03 | 0.54 | 0.63 | 5.05 | 0 | 5.44 |
| 5.75 | 1.72 | 0.88 | 0.18 | 0.26 | 1.01 | 0.84 | 0.85 | 5.88 | 0 | 6.37 |
| 5.85 | 1.59 | 0.83 | 0.32 | 0.43 | 0.98 | 1.27 | 1.14 | 5.69 | 0 | 6.16 |
| 5.95 | 1.57 | 0.79 | 0.61 | 0.64 | 0.95 | 1.70 | 1.41 | 4.92 | 0 | 4.92 |

At 1475 K:

| r (Å) | O–O | O–F | O–Mn | O–Sn | F–F | F–Mn | F–Sn | Mn–Mn | Mn–Sn | Sn–Sn |
| --- | --- | --- | --- | --- | --- | --- | --- | --- | --- | --- |
| 1.05 | 0.71 | 0 | 0 | 0 | 0 | 0 | 0 | 0 | 0 | 0 |
| 1.15 | 36.01 | 0 | 0 | 0 | 0 | 0 | 0 | 0 | 0 | 0 |
| 1.25 | 37.83 | 0 | 0 | 0 | 0 | 0 | 0 | 0 | 0 | 0 |
| 1.35 | 1.01 | 0 | 0 | 0 | 0 | 0 | 0 | 0 | 0 | 0 |
| 1.45 | 0 | 0 | 0 | 0 | 0 | 0 | 0 | 0 | 0 | 0 |
| 1.55 | 0 | 0 | 0 | 0 | 0 | 0 | 0 | 0 | 0 | 0 |
| 1.65 | 0 | 0 | 0 | 0 | 0 | 0 | 0 | 0 | 0 | 0 |
| 1.75 | 0 | 0 | 0 | 0 | 0 | 0.05 | 0.39 | 0 | 0 | 0 |
| 1.85 | 0 | 0 | 0 | 0 | 0 | 0.88 | 5.19 | 0 | 0 | 0 |
| 1.95 | 0 | 0.01 | 0.04 | 0 | 0 | 2.91 | 11.45 | 0 | 0 | 0 |
| 2.05 | 0 | 0.06 | 0 | 0 | 0.01 | 4.95 | 7.65 | 0 | 0 | 0 |
| 2.15 | 0 | 0.28 | 0.15 | 0 | 0.04 | 4.87 | 2.52 | 0 | 0 | 0 |
| 2.25 | 0 | 0.70 | 0.20 | 0 | 0.15 | 3.55 | 0.59 | 0 | 0 | 0 |
| 2.35 | 0.10 | 1.24 | 0.29 | 0.01 | 0.43 | 2.31 | 0.09 | 0 | 0 | 0 |
| 2.45 | 0.18 | 1.64 | 0.47 | 0.01 | 0.94 | 1.39 | 0.02 | 0 | 0 | 0 |
| 2.55 | 0.19 | 2.04 | 0.64 | 0.06 | 1.48 | 0.86 | 0.01 | 0 | 0 | 0 |
| 2.65 | 0.19 | 2.17 | 0.92 | 0.16 | 2.10 | 0.41 | 0 | 0 | 0 | 0 |
| 2.75 | 0.42 | 2.11 | 1.12 | 0.30 | 2.33 | 0.26 | 0 | 0 | 0 | 0 |
| 2.85 | 0.44 | 1.99 | 1.60 | 0.62 | 2.32 | 0.15 | 0 | 0 | 0 | 0 |
| 2.95 | 0.52 | 1.94 | 1.71 | 1.14 | 2.01 | 0.09 | 0 | 0 | 0 | 0 |
| 3.05 | 0.62 | 1.68 | 1.84 | 1.55 | 1.63 | 0.06 | 0 | 0 | 0 | 0 |
| 3.15 | 0.74 | 1.49 | 2.24 | 2.03 | 1.32 | 0.03 | 0 | 0 | 0 | 0 |
| 3.25 | 0.88 | 1.30 | 2.24 | 2.60 | 1.02 | 0.03 | 0 | 0 | 0 | 0 |
| 3.35 | 0.89 | 1.22 | 2.42 | 2.74 | 0.78 | 0.04 | 0 | 0 | 0 | 0 |
| 3.45 | 0.99 | 1.15 | 2.33 | 3.02 | 0.64 | 0.06 | 0.02 | 0 | 0.03 | 0 |
| 3.55 | 1.01 | 0.92 | 2.79 | 2.99 | 0.53 | 0.10 | 0.03 | 0 | 0.12 | 0 |
| 3.65 | 1.26 | 0.77 | 2.47 | 2.85 | 0.52 | 0.16 | 0.07 | 0 | 0.48 | 0 |
| 3.75 | 1.10 | 0.62 | 2.30 | 2.43 | 0.62 | 0.27 | 0.14 | 0 | 1.68 | 0 |
| 3.85 | 1.53 | 0.53 | 2.32 | 2.20 | 0.78 | 0.44 | 0.26 | 0 | 3.99 | 0 |
| 3.95 | 1.32 | 0.44 | 1.88 | 2.10 | 0.85 | 0.71 | 0.45 | 0 | 6.82 | 0 |
| 4.05 | 1.26 | 0.41 | 1.61 | 1.66 | 0.83 | 0.98 | 0.76 | 0 | 7.67 | 0 |
| 4.15 | 1.26 | 0.41 | 1.28 | 1.35 | 0.78 | 1.45 | 1.10 | 0 | 7.06 | 0 |
| 4.25 | 1.07 | 0.51 | 0.91 | 1.03 | 0.82 | 1.81 | 1.43 | 0 | 4.97 | 0 |
| 4.35 | 1.10 | 0.66 | 0.67 | 0.79 | 0.85 | 2.13 | 1.84 | 0 | 2.90 | 0 |
| 4.45 | 0.85 | 0.79 | 0.55 | 0.59 | 0.93 | 2.32 | 2.09 | 0 | 1.74 | 0 |
| 4.55 | 1.04 | 0.99 | 0.30 | 0.39 | 0.97 | 2.32 | 2.14 | 0.01 | 0.85 | 0 |
| 4.65 | 0.89 | 1.10 | 0.20 | 0.22 | 1.04 | 2.25 | 2.16 | 0.01 | 0.44 | 0 |
| 4.75 | 0.82 | 1.25 | 0.13 | 0.18 | 1.09 | 1.88 | 2.00 | 0.02 | 0.19 | 0.01 |
| 4.85 | 0.79 | 1.25 | 0.03 | 0.07 | 1.12 | 1.55 | 1.75 | 0.03 | 0.11 | 0.01 |
| 4.95 | 0.62 | 1.34 | 0.03 | 0.06 | 1.13 | 1.11 | 1.40 | 0.12 | 0.06 | 0.04 |
| 5.05 | 0.67 | 1.31 | 0.01 | 0.04 | 1.18 | 0.78 | 1.11 | 0.23 | 0.01 | 0.18 |
| 5.15 | 0.60 | 1.32 | 0.03 | 0.04 | 1.17 | 0.54 | 0.80 | 0.57 | 0 | 0.35 |
| 5.25 | 0.76 | 1.27 | 0.03 | 0.05 | 1.17 | 0.41 | 0.65 | 1.06 | 0 | 0.82 |
| 5.35 | 0.73 | 1.22 | 0.02 | 0.07 | 1.14 | 0.34 | 0.51 | 1.59 | 0 | 1.73 |
| 5.45 | 0.65 | 1.11 | 0.05 | 0.08 | 1.13 | 0.36 | 0.53 | 2.89 | 0 | 2.77 |
| 5.55 | 0.63 | 1.05 | 0.08 | 0.16 | 1.09 | 0.48 | 0.59 | 3.78 | 0 | 3.99 |
| 5.65 | 0.63 | 1.01 | 0.16 | 0.21 | 1.05 | 0.64 | 0.69 | 4.73 | 0 | 4.92 |
| 5.75 | 0.69 | 0.91 | 0.28 | 0.34 | 1.02 | 0.92 | 0.88 | 5.23 | 0.01 | 5.50 |
| 5.85 | 0.66 | 0.91 | 0.40 | 0.50 | 1.00 | 1.20 | 1.09 | 5.07 | 0.01 | 5.49 |
| 5.95 | 0.55 | 0.87 | 0.59 | 0.76 | 0.97 | 1.49 | 1.28 | 4.66 | 0 | 4.42 |

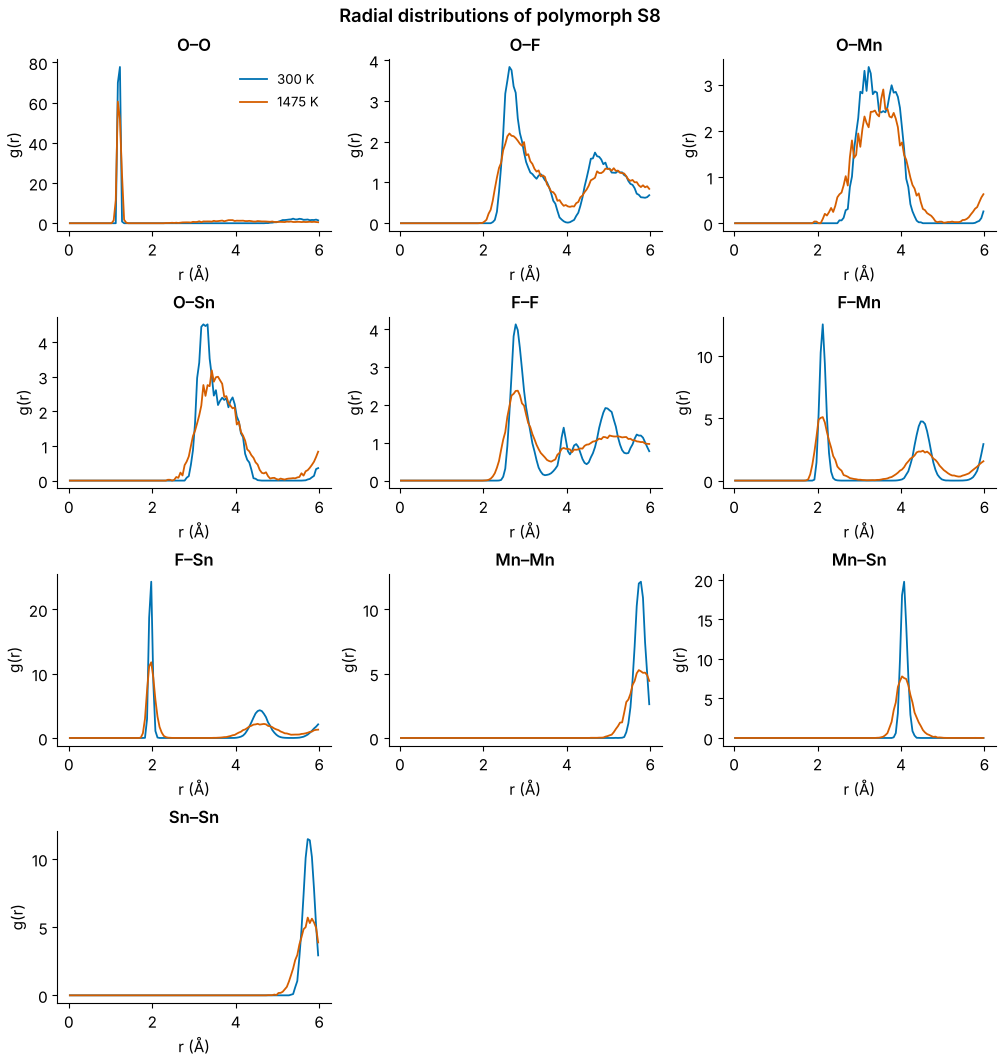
The radial distribution of each pair of elements in polymorph S8, at 300 and 1475 K.

The number of neighbours is the integral of 4πr²ρ g(r) out to the minimum after the first peak, on the finer steps. A peak under 0.8 doesn't count, and a pair is left out unless g(r), smoothed, then falls to under 1 and under 0.6 of the peak within the range gathered.

| T (K) | Pair | Peak (Å) | Height | Minimum (Å) | Of the second round the first | Of the first round the second |
| --- | --- | --- | --- | --- | --- | --- |
| 300 | O–O | 1.23 | 77.8 | 1.45 | 1.00 | 1.00 |
| 600 | O–O | 1.23 | 71.5 | 1.45 | 1.00 | 1.00 |
| 900 | O–O | 1.18 | 60.5 | 1.50 | 1.00 | 1.00 |
| 1175 | O–O | 1.18 | 60.2 | 1.50 | 1.00 | 1.00 |
| 1475 | O–O | 1.18 | 60.5 | 1.55 | 1.00 | 1.00 |
| 300 | O–F | 2.62 | 3.8 | 4.05 | 12.01 | 2.00 |
| 600 | O–F | 2.68 | 3.1 | 4.00 | 11.99 | 2.00 |
| 900 | O–F | 2.62 | 2.8 | 4.05 | 12.04 | 2.01 |
| 1175 | O–F | 2.68 | 2.6 | 4.00 | 11.93 | 1.99 |
| 1475 | O–F | 2.62 | 2.2 | 4.10 | 12.15 | 2.03 |
| 600 | O–Mn | 3.53 | 3.0 | 4.85 | 4.00 | 4.00 |
| 900 | O–Mn | 3.38 | 2.9 | 5.05 | 4.00 | 4.00 |
| 1175 | O–Mn | 3.43 | 3.1 | 5.20 | 4.00 | 4.00 |
| 1475 | O–Mn | 3.58 | 2.9 | 5.10 | 3.99 | 3.99 |
| 300 | O–Sn | 3.23 | 4.5 | 4.75 | 4.00 | 4.00 |
| 600 | O–Sn | 3.28 | 3.9 | 4.95 | 4.00 | 4.00 |
| 900 | O–Sn | 3.43 | 3.6 | 5.00 | 4.00 | 4.00 |
| 1175 | O–Sn | 3.28 | 3.4 | 5.20 | 4.00 | 4.00 |
| 1475 | O–Sn | 3.43 | 3.2 | 5.15 | 4.00 | 4.00 |
| 300 | F–F | 2.78 | 4.1 | 3.55 | 8.10 | 8.10 |
| 600 | F–F | 2.78 | 3.3 | 3.60 | 8.24 | 8.24 |
| 900 | F–F | 2.83 | 2.8 | 3.65 | 8.39 | 8.39 |
| 1175 | F–F | 2.78 | 2.6 | 3.65 | 8.39 | 8.39 |
| 1475 | F–F | 2.83 | 2.4 | 3.65 | 8.34 | 8.34 |
| 300 | F–Mn | 2.12 | 12.5 | 2.70 | 1.00 | 6.00 |
| 600 | F–Mn | 2.12 | 8.5 | 2.95 | 1.00 | 6.00 |
| 900 | F–Mn | 2.12 | 7.0 | 3.15 | 1.00 | 6.00 |
| 1175 | F–Mn | 2.08 | 6.0 | 3.20 | 1.00 | 6.00 |
| 1475 | F–Mn | 2.12 | 5.1 | 3.25 | 1.00 | 6.01 |
| 300 | F–Sn | 1.98 | 24.3 | 2.30 | 1.00 | 6.00 |
| 600 | F–Sn | 1.98 | 18.2 | 2.40 | 1.00 | 6.00 |
| 900 | F–Sn | 1.98 | 14.8 | 2.55 | 1.00 | 6.00 |
| 1175 | F–Sn | 1.98 | 13.3 | 2.60 | 1.00 | 6.00 |
| 1475 | F–Sn | 1.98 | 11.8 | 2.95 | 1.00 | 6.00 |
| 300 | Mn–Sn | 4.08 | 19.7 | 4.60 | 6.00 | 6.00 |
| 600 | Mn–Sn | 4.08 | 13.9 | 4.85 | 6.00 | 6.00 |
| 900 | Mn–Sn | 4.03 | 10.8 | 4.95 | 6.00 | 6.00 |
| 1175 | Mn–Sn | 4.03 | 9.3 | 5.20 | 6.00 | 6.00 |
| 1475 | Mn–Sn | 4.03 | 7.8 | 5.45 | 6.00 | 6.00 |

### Vibrational spectra

Each element's spectrum is the power of the Fourier transform of its velocities, in overlapping windows of 4 ps, with the frequencies corrected for the time step. For comparison the 864 harmonic modes of the same box were found at 0 K by finite displacements, up to 49.1 THz, and none is imaginary beyond 0.3i THz. The difference between the two is from expansion and anharmonic motion.

The spectrum of O in 1/THz, smoothed by a Gaussian of σ = 0.60 THz, up to 55.5 THz and without the empty rows:

| THz | Harmonic | 300 K | 600 K | 900 K | 1175 K | 1475 K |
| --- | --- | --- | --- | --- | --- | --- |
| 0.50 | 0.004 | 0.046 | 0.036 | 0.026 | 0.023 | 0.020 |
| 1.50 | 0.026 | 0.087 | 0.092 | 0.083 | 0.080 | 0.077 |
| 2.50 | 0.072 | 0.098 | 0.109 | 0.111 | 0.119 | 0.125 |
| 3.50 | 0.156 | 0.127 | 0.129 | 0.132 | 0.143 | 0.158 |
| 4.50 | 0.212 | 0.146 | 0.144 | 0.137 | 0.140 | 0.153 |
| 5.50 | 0.142 | 0.100 | 0.105 | 0.098 | 0.096 | 0.101 |
| 6.50 | 0.099 | 0.064 | 0.063 | 0.059 | 0.059 | 0.057 |
| 7.50 | 0.061 | 0.047 | 0.045 | 0.042 | 0.042 | 0.043 |
| 8.50 | 0.050 | 0.039 | 0.041 | 0.038 | 0.038 | 0.035 |
| 9.50 | 0.011 | 0.016 | 0.023 | 0.023 | 0.026 | 0.021 |
| 10.50 | 0.000 | 0.006 | 0.010 | 0.011 | 0.013 | 0.012 |
| 11.50 | 0.000 | 0.003 | 0.005 | 0.006 | 0.008 | 0.008 |
| 12.50 | 0.000 | 0.002 | 0.003 | 0.004 | 0.005 | 0.005 |
| 13.50 | 0.000 | 0.001 | 0.002 | 0.003 | 0.003 | 0.004 |
| 14.50 | 0.000 | 0.001 | 0.001 | 0.002 | 0.002 | 0.002 |
| 15.50 | 0.000 | 0.000 | 0.001 | 0.001 | 0.002 | 0.002 |
| 16.50 | 0.000 | 0.000 | 0.001 | 0.001 | 0.001 | 0.001 |
| 17.50 | 0.000 | 0.000 | 0.000 | 0.001 | 0.001 | 0.001 |
| 18.50 | 0.000 | 0.000 | 0.000 | 0.000 | 0.001 | 0.001 |
| 39.50 | 0.000 | 0.000 | 0.000 | 0.000 | 0.000 | 0.001 |
| 40.50 | 0.000 | 0.000 | 0.000 | 0.000 | 0.000 | 0.001 |
| 41.50 | 0.000 | 0.000 | 0.000 | 0.001 | 0.001 | 0.002 |
| 42.50 | 0.000 | 0.000 | 0.000 | 0.001 | 0.002 | 0.003 |
| 43.50 | 0.000 | 0.000 | 0.001 | 0.002 | 0.003 | 0.006 |
| 44.50 | 0.000 | 0.001 | 0.002 | 0.005 | 0.006 | 0.010 |
| 45.50 | 0.000 | 0.002 | 0.004 | 0.011 | 0.013 | 0.017 |
| 46.50 | 0.000 | 0.005 | 0.011 | 0.024 | 0.025 | 0.024 |
| 47.50 | 0.003 | 0.021 | 0.031 | 0.042 | 0.036 | 0.028 |
| 48.50 | 0.069 | 0.077 | 0.053 | 0.050 | 0.041 | 0.028 |
| 49.50 | 0.087 | 0.077 | 0.050 | 0.044 | 0.035 | 0.024 |
| 50.50 | 0.007 | 0.020 | 0.023 | 0.023 | 0.019 | 0.015 |
| 51.50 | 0.000 | 0.004 | 0.006 | 0.008 | 0.007 | 0.006 |
| 52.50 | 0.000 | 0.001 | 0.002 | 0.003 | 0.003 | 0.002 |
| 53.50 | 0.000 | 0.001 | 0.001 | 0.001 | 0.001 | 0.001 |
| 54.50 | 0.000 | 0.000 | 0.000 | 0.001 | 0.000 | 0.000 |

The spectrum of F in 1/THz, smoothed by a Gaussian of σ = 0.60 THz, up to 55.5 THz and without the empty rows:

| THz | Harmonic | 300 K | 600 K | 900 K | 1175 K | 1475 K |
| --- | --- | --- | --- | --- | --- | --- |
| 0.50 | 0.006 | 0.010 | 0.007 | 0.007 | 0.008 | 0.008 |
| 1.50 | 0.039 | 0.047 | 0.041 | 0.040 | 0.042 | 0.040 |
| 2.50 | 0.092 | 0.092 | 0.087 | 0.088 | 0.086 | 0.078 |
| 3.50 | 0.089 | 0.089 | 0.087 | 0.086 | 0.086 | 0.081 |
| 4.50 | 0.075 | 0.078 | 0.080 | 0.079 | 0.079 | 0.085 |
| 5.50 | 0.105 | 0.100 | 0.093 | 0.092 | 0.087 | 0.091 |
| 6.50 | 0.096 | 0.091 | 0.087 | 0.088 | 0.084 | 0.084 |
| 7.50 | 0.094 | 0.094 | 0.095 | 0.096 | 0.095 | 0.098 |
| 8.50 | 0.069 | 0.067 | 0.071 | 0.072 | 0.073 | 0.075 |
| 9.50 | 0.026 | 0.027 | 0.033 | 0.035 | 0.038 | 0.038 |
| 10.50 | 0.002 | 0.007 | 0.011 | 0.015 | 0.018 | 0.021 |
| 11.50 | 0.000 | 0.004 | 0.008 | 0.011 | 0.016 | 0.019 |
| 12.50 | 0.000 | 0.006 | 0.012 | 0.018 | 0.023 | 0.025 |
| 13.50 | 0.012 | 0.022 | 0.029 | 0.033 | 0.034 | 0.034 |
| 14.50 | 0.054 | 0.045 | 0.043 | 0.039 | 0.038 | 0.038 |
| 15.50 | 0.037 | 0.034 | 0.039 | 0.041 | 0.043 | 0.041 |
| 16.50 | 0.045 | 0.051 | 0.051 | 0.045 | 0.042 | 0.039 |
| 17.50 | 0.058 | 0.044 | 0.041 | 0.039 | 0.038 | 0.036 |
| 18.50 | 0.043 | 0.046 | 0.043 | 0.036 | 0.031 | 0.028 |
| 19.50 | 0.047 | 0.034 | 0.025 | 0.018 | 0.015 | 0.015 |
| 20.50 | 0.007 | 0.007 | 0.007 | 0.007 | 0.007 | 0.008 |
| 21.50 | 0.000 | 0.002 | 0.003 | 0.004 | 0.004 | 0.005 |
| 22.50 | 0.000 | 0.001 | 0.002 | 0.002 | 0.003 | 0.003 |
| 23.50 | 0.000 | 0.001 | 0.001 | 0.002 | 0.002 | 0.002 |
| 24.50 | 0.000 | 0.000 | 0.001 | 0.001 | 0.001 | 0.002 |
| 25.50 | 0.000 | 0.000 | 0.001 | 0.001 | 0.001 | 0.001 |
| 26.50 | 0.000 | 0.000 | 0.000 | 0.001 | 0.001 | 0.001 |
| 27.50 | 0.000 | 0.000 | 0.000 | 0.001 | 0.001 | 0.001 |
| 28.50 | 0.000 | 0.000 | 0.000 | 0.001 | 0.001 | 0.001 |
| 29.50 | 0.000 | 0.000 | 0.000 | 0.000 | 0.001 | 0.001 |
| 30.50 | 0.000 | 0.000 | 0.000 | 0.000 | 0.000 | 0.001 |

The spectrum of Mn in 1/THz, smoothed by a Gaussian of σ = 0.60 THz, up to 55.5 THz and without the empty rows:

| THz | Harmonic | 300 K | 600 K | 900 K | 1175 K | 1475 K |
| --- | --- | --- | --- | --- | --- | --- |
| 0.50 | 0.015 | 0.015 | 0.013 | 0.013 | 0.017 | 0.017 |
| 1.50 | 0.050 | 0.045 | 0.047 | 0.051 | 0.059 | 0.059 |
| 2.50 | 0.043 | 0.042 | 0.047 | 0.059 | 0.067 | 0.081 |
| 3.50 | 0.029 | 0.040 | 0.053 | 0.079 | 0.103 | 0.130 |
| 4.50 | 0.080 | 0.119 | 0.169 | 0.209 | 0.220 | 0.217 |
| 5.50 | 0.246 | 0.295 | 0.292 | 0.260 | 0.217 | 0.183 |
| 6.50 | 0.248 | 0.201 | 0.149 | 0.118 | 0.102 | 0.095 |
| 7.50 | 0.100 | 0.083 | 0.071 | 0.065 | 0.065 | 0.062 |
| 8.50 | 0.105 | 0.082 | 0.072 | 0.063 | 0.061 | 0.057 |
| 9.50 | 0.063 | 0.048 | 0.046 | 0.040 | 0.038 | 0.039 |
| 10.50 | 0.008 | 0.012 | 0.016 | 0.016 | 0.017 | 0.019 |
| 11.50 | 0.000 | 0.004 | 0.006 | 0.007 | 0.008 | 0.010 |
| 12.50 | 0.000 | 0.002 | 0.003 | 0.004 | 0.005 | 0.006 |
| 13.50 | 0.000 | 0.001 | 0.002 | 0.003 | 0.003 | 0.004 |
| 14.50 | 0.001 | 0.001 | 0.002 | 0.002 | 0.002 | 0.003 |
| 15.50 | 0.001 | 0.001 | 0.001 | 0.001 | 0.002 | 0.002 |
| 16.50 | 0.001 | 0.001 | 0.001 | 0.001 | 0.002 | 0.002 |
| 17.50 | 0.001 | 0.001 | 0.002 | 0.002 | 0.002 | 0.003 |
| 18.50 | 0.002 | 0.003 | 0.003 | 0.002 | 0.002 | 0.002 |
| 19.50 | 0.003 | 0.002 | 0.002 | 0.002 | 0.002 | 0.002 |
| 20.50 | 0.000 | 0.001 | 0.001 | 0.001 | 0.001 | 0.001 |
| 21.50 | 0.000 | 0.000 | 0.001 | 0.001 | 0.001 | 0.001 |
| 22.50 | 0.000 | 0.000 | 0.000 | 0.000 | 0.001 | 0.001 |
| 23.50 | 0.000 | 0.000 | 0.000 | 0.000 | 0.000 | 0.001 |

The spectrum of Sn in 1/THz, smoothed by a Gaussian of σ = 0.60 THz, up to 55.5 THz and without the empty rows:

| THz | Harmonic | 300 K | 600 K | 900 K | 1175 K | 1475 K |
| --- | --- | --- | --- | --- | --- | --- |
| 0.50 | 0.033 | 0.032 | 0.029 | 0.030 | 0.038 | 0.037 |
| 1.50 | 0.114 | 0.111 | 0.116 | 0.128 | 0.143 | 0.134 |
| 2.50 | 0.138 | 0.143 | 0.151 | 0.162 | 0.156 | 0.148 |
| 3.50 | 0.109 | 0.116 | 0.109 | 0.104 | 0.098 | 0.094 |
| 4.50 | 0.064 | 0.063 | 0.056 | 0.055 | 0.053 | 0.056 |
| 5.50 | 0.039 | 0.040 | 0.041 | 0.044 | 0.042 | 0.046 |
| 6.50 | 0.060 | 0.067 | 0.066 | 0.067 | 0.064 | 0.064 |
| 7.50 | 0.095 | 0.106 | 0.103 | 0.099 | 0.098 | 0.102 |
| 8.50 | 0.110 | 0.097 | 0.090 | 0.082 | 0.080 | 0.083 |
| 9.50 | 0.059 | 0.047 | 0.048 | 0.043 | 0.041 | 0.042 |
| 10.50 | 0.007 | 0.010 | 0.014 | 0.015 | 0.016 | 0.017 |
| 11.50 | 0.000 | 0.004 | 0.006 | 0.008 | 0.009 | 0.010 |
| 12.50 | 0.000 | 0.002 | 0.005 | 0.006 | 0.008 | 0.010 |
| 13.50 | 0.001 | 0.003 | 0.006 | 0.008 | 0.010 | 0.013 |
| 14.50 | 0.004 | 0.007 | 0.010 | 0.014 | 0.018 | 0.022 |
| 15.50 | 0.008 | 0.016 | 0.027 | 0.032 | 0.034 | 0.032 |
| 16.50 | 0.045 | 0.051 | 0.050 | 0.040 | 0.035 | 0.029 |
| 17.50 | 0.060 | 0.040 | 0.032 | 0.026 | 0.023 | 0.022 |
| 18.50 | 0.025 | 0.023 | 0.021 | 0.016 | 0.013 | 0.013 |
| 19.50 | 0.018 | 0.013 | 0.010 | 0.007 | 0.006 | 0.007 |
| 20.50 | 0.003 | 0.003 | 0.003 | 0.003 | 0.003 | 0.004 |
| 21.50 | 0.000 | 0.001 | 0.001 | 0.002 | 0.002 | 0.002 |
| 22.50 | 0.000 | 0.001 | 0.001 | 0.001 | 0.001 | 0.002 |
| 23.50 | 0.000 | 0.000 | 0.001 | 0.001 | 0.001 | 0.001 |
| 24.50 | 0.000 | 0.000 | 0.000 | 0.001 | 0.001 | 0.001 |
| 25.50 | 0.000 | 0.000 | 0.000 | 0.000 | 0.001 | 0.001 |
| 26.50 | 0.000 | 0.000 | 0.000 | 0.000 | 0.001 | 0.001 |
| 27.50 | 0.000 | 0.000 | 0.000 | 0.000 | 0.001 | 0.001 |
| 28.50 | 0.000 | 0.000 | 0.000 | 0.001 | 0.001 | 0.001 |
| 29.50 | 0.000 | 0.000 | 0.000 | 0.001 | 0.001 | 0.001 |
| 30.50 | 0.000 | 0.000 | 0.000 | 0.000 | 0.000 | 0.001 |

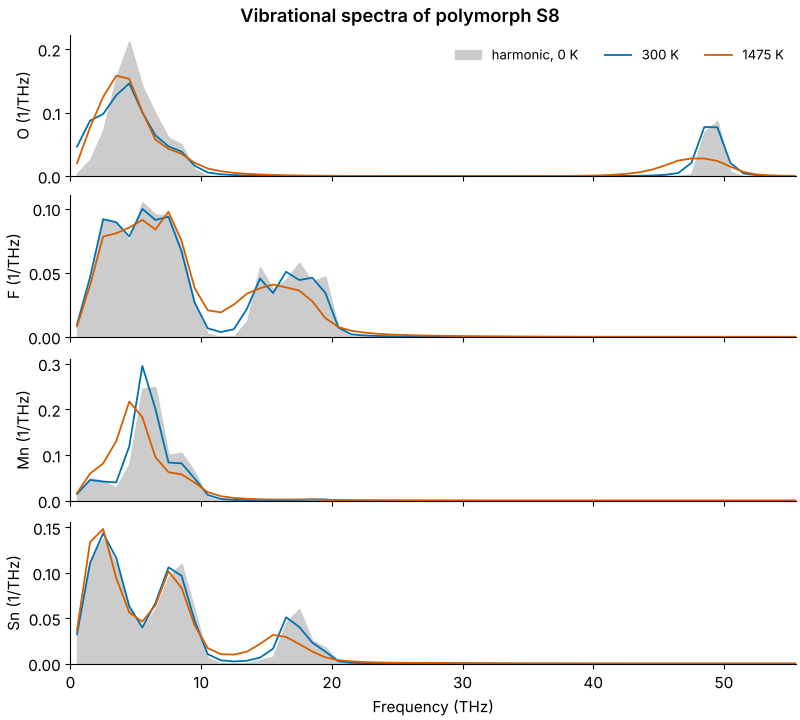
Each element's vibrational spectrum in polymorph S8, from its velocities at 300 and 1475 K, over the harmonic spectrum of the same box at 0 K (grey). Each curve has an area of 1.

Each element's mean frequency is the first moment of its spectrum before smoothing, from 0.2 THz to a quarter above the highest harmonic mode. Broad tails count in it, so it can rise while the peaks fall. The table has it in THz, with the error from the scatter between parts of the run, and its change from the harmonic one.

| Element | Harmonic | 300 K | 600 K | 900 K | 1175 K | 1475 K |
| --- | --- | --- | --- | --- | --- | --- |
| O | 12.31 | 13.76 ± 0.18 (+11.8%) | 12.74 ± 0.09 (+3.5%) | 14.17 ± 0.13 (+15.1%) | 13.13 ± 0.20 (+6.6%) | 11.99 ± 0.05 (−2.6%) |
| F | 8.86 | 8.72 ± 0.10 (−1.6%) | 8.86 ± 0.09 (−0.0%) | 8.77 ± 0.07 (−1.1%) | 8.78 ± 0.11 (−1.0%) | 8.80 ± 0.03 (−0.7%) |
| Mn | 6.11 | 5.97 ± 0.03 (−2.3%) | 5.84 ± 0.05 (−4.5%) | 5.64 ± 0.01 (−7.8%) | 5.52 ± 0.04 (−9.7%) | 5.49 ± 0.02 (−10.2%) |
| Sn | 6.95 | 6.89 ± 0.11 (−0.8%) | 6.95 ± 0.08 (−0.0%) | 6.71 ± 0.02 (−3.4%) | 6.61 ± 0.07 (−4.9%) | 6.77 ± 0.04 (−2.6%) |

In the runs beside the melt the potential warned, for 38% of the configurations, that its answers are less reliable.

## Ion migration in MnSnOF6, polymorph S8

Barriers to a vacancy's hops by the climbing-image nudged elastic band, in a learned interatomic potential that is given the cell's charge. It asks whether any ion moves easily enough to conduct. Only single vacancies are followed. Interstitials, the cost of making a vacancy, its trapping by dopants, grain boundaries and electronic conduction are left out, and the nuclei are classical. No run with vacancies was made. No barrier was checked in DFT.

### The cell

The hops below are between the numbered atoms of the cell as the potential relaxed it.

Relaxed again in the learned potential, the cell has 36 atoms, with a = 8.079, b = 8.096 and c = 8.124 Å, α = 90.0°, β = 90.0° and γ = 90.0°. Its volume is 14.761 Å³ per atom, 0.4% more than in r²SCAN+rVV10. This is the smallest cell with its shortest edges, and all directions below refer to it.

(This table is printed above, under “Molecular dynamics of MnSnOF6, polymorph S8”.)

### Hops of an F vacancy

Taking out one F ion leaves a cell of charge +1, by the nominal charges, and that was given to the potential. The box was 2×2×2 cells, with 288 sites and a width of 16.2 Å. All energies are differences at one charge. In P222 the cell's 24 F sites are of 6 kinds, with 182 distinct hops of up to 6.5 Å. The shortest, and any others needed to join the sites, were calculated, 30 in all. A longer hop, or a way through another element's sites, can be easier, so the barriers below are upper bounds in that respect.

For each hop both ends were relaxed, and a band of seven images between them was relaxed with its highest image climbing to the saddle, until no nudged force was over 0.03 eV/Å. Each band follows, with the moving ion's fractional coordinates. Energies are measured from the lowest point of all the bands, which is the vacancy's lowest form and can lie between two sites. A band can settle on a ridge or fail to converge, so those that failed, and those within 0.25 eV of the highest crossing, were tried twice more from other starts. The lowest is kept.

Hop 14 takes the ion from the site of atom 13 in cell [0 1 0] to that of atom 10. At the highest image its neighbours are Mn at 1.99, F at 2.82, F at 2.84, F at 2.87, F at 2.88, Sn at 2.89 Å. The tries that converged had saddles at 2.689 and 2.688 eV.

| Path (Å) | x | y | z | Energy (eV) |
| --- | --- | --- | --- | --- |
| 0.00 | 0.773 | 0.996 | 0.268 | 1.794 |
| 0.94 | 0.773 | 0.995 | 0.270 | 1.335 |
| 1.88 | 0.768 | 0.984 | 0.305 | 1.372 |
| 2.82 | 0.763 | 0.971 | 0.344 | 1.707 |
| 3.75 | 0.760 | 0.905 | 0.421 | 2.688 |
| 4.48 | 0.757 | 0.850 | 0.477 | 1.971 |
| 5.22 | 0.750 | 0.818 | 0.492 | 2.216 |
| 5.96 | 0.741 | 0.788 | 0.499 | 1.983 |
| 6.69 | 0.736 | 0.769 | 0.505 | 1.941 |

Hop 15 takes the ion from the site of atom 26 in cell [0 1 1] to that of atom 12. At the highest image its neighbours are Mn at 1.99, F at 2.84, F at 2.84, F at 2.86, Sn at 2.89, F at 2.90 Å.

| Path (Å) | x | y | z | Energy (eV) |
| --- | --- | --- | --- | --- |
| 0.00 | 0.766 | 1.230 | 1.004 | 1.940 |
| 1.09 | 0.767 | 1.219 | 0.997 | 1.943 |
| 2.19 | 0.766 | 1.223 | 0.999 | 1.527 |
| 3.29 | 0.760 | 1.181 | 0.990 | 1.683 |
| 4.39 | 0.755 | 1.094 | 0.920 | 2.714 |
| 5.33 | 0.762 | 1.028 | 0.841 | 1.751 |
| 6.27 | 0.769 | 1.015 | 0.801 | 1.453 |
| 7.22 | 0.777 | 1.004 | 0.767 | 1.395 |
| 8.17 | 0.777 | 1.004 | 0.766 | 1.819 |

Hop 18 takes the ion from the site of atom 27 in cell [1 0 1] to that of atom 22. At the highest image its neighbours are Mn at 1.95, F at 2.81, F at 2.84, F at 2.93, F at 2.97, Sn at 3.07 Å.

| Path (Å) | x | y | z | Energy (eV) |
| --- | --- | --- | --- | --- |
| 0.00 | 1.227 | 0.758 | 1.005 | 1.897 |
| 0.71 | 1.212 | 0.752 | 1.000 | 1.949 |
| 1.43 | 1.183 | 0.743 | 0.993 | 2.191 |
| 2.14 | 1.144 | 0.734 | 0.968 | 2.226 |
| 2.85 | 1.092 | 0.727 | 0.911 | 2.882 |
| 3.74 | 1.024 | 0.730 | 0.838 | 1.941 |
| 4.64 | 1.005 | 0.725 | 0.779 | 1.488 |
| 5.54 | 0.996 | 0.729 | 0.748 | 1.411 |
| 6.44 | 0.996 | 0.730 | 0.749 | 1.817 |

Hop 19 takes the ion from the site of atom 15 in cell [1 0 0] to that of atom 10. At the highest image its neighbours are Mn at 1.96, O at 2.52, O at 2.65, F at 2.72, F at 2.88, Sn at 3.01 Å. The tries that converged had saddles at 2.986 and 2.992 eV.

| Path (Å) | x | y | z | Energy (eV) |
| --- | --- | --- | --- | --- |
| 0.00 | 1.005 | 0.736 | 0.257 | 1.796 |
| 0.66 | 0.998 | 0.744 | 0.285 | 1.899 |
| 1.31 | 0.990 | 0.754 | 0.321 | 2.209 |
| 1.96 | 0.963 | 0.764 | 0.363 | 2.338 |
| 2.60 | 0.910 | 0.769 | 0.411 | 2.986 |
| 3.25 | 0.860 | 0.767 | 0.463 | 2.365 |
| 3.91 | 0.815 | 0.763 | 0.488 | 2.239 |
| 4.58 | 0.773 | 0.757 | 0.496 | 1.957 |
| 5.22 | 0.743 | 0.760 | 0.502 | 1.897 |

Hop 20 takes the ion from the site of atom 27 in cell [0 0 1] to that of atom 7. At the highest image its neighbours are Mn at 1.94, O at 2.41, F at 2.78, F at 2.90, F at 3.02, Sn at 3.07 Å. The tries that converged had saddles at 3.100, 3.100 and 3.100 eV.

| Path (Å) | x | y | z | Energy (eV) |
| --- | --- | --- | --- | --- |
| 0.00 | 0.226 | 0.765 | 1.007 | 1.827 |
| 0.71 | 0.256 | 0.772 | 0.999 | 1.922 |
| 1.43 | 0.299 | 0.781 | 0.989 | 2.204 |
| 2.14 | 0.348 | 0.793 | 0.964 | 2.398 |
| 2.85 | 0.403 | 0.804 | 0.907 | 3.100 |
| 3.54 | 0.460 | 0.798 | 0.857 | 2.418 |
| 4.22 | 0.490 | 0.792 | 0.813 | 2.208 |
| 4.92 | 0.499 | 0.791 | 0.776 | 1.917 |
| 5.61 | 0.506 | 0.790 | 0.749 | 1.818 |

Hop 22 takes the ion from the site of atom 26 in cell [0 0 1] to that of atom 5. At the highest image its neighbours are Mn at 1.93, O at 2.55, O at 2.67, F at 2.82, O at 2.84, F at 2.94 Å. The tries that converged had saddles at 3.032 and 3.039 eV.

| Path (Å) | x | y | z | Energy (eV) |
| --- | --- | --- | --- | --- |
| 0.00 | 0.759 | 0.249 | 1.005 | 0.000 |
| 0.80 | 0.761 | 0.267 | 1.003 | 0.056 |
| 1.58 | 0.767 | 0.297 | 0.996 | 0.329 |
| 2.36 | 0.772 | 0.328 | 0.987 | 1.407 |
| 3.12 | 0.776 | 0.358 | 0.962 | 2.379 |
| 3.88 | 0.779 | 0.416 | 0.903 | 3.032 |
| 4.79 | 0.764 | 0.487 | 0.839 | 2.177 |
| 5.70 | 0.744 | 0.507 | 0.791 | 2.018 |
| 6.61 | 0.728 | 0.512 | 0.753 | 1.819 |

Hop 24 takes the ion from the site of atom 16 in cell [0 0 0] to that of atom 5. At the highest image its neighbours are Mn at 1.94, O at 2.55, O at 2.68, F at 2.81, O at 2.85, F at 2.88 Å. The tries that converged had saddles at 3.035, 3.039 and 3.039 eV.

| Path (Å) | x | y | z | Energy (eV) |
| --- | --- | --- | --- | --- |
| 0.00 | 0.494 | 0.224 | 0.761 | 0.021 |
| 0.85 | 0.498 | 0.245 | 0.756 | 0.097 |
| 1.71 | 0.504 | 0.272 | 0.747 | 0.762 |
| 2.57 | 0.507 | 0.283 | 0.743 | 1.691 |
| 3.43 | 0.525 | 0.343 | 0.727 | 2.200 |
| 4.29 | 0.589 | 0.413 | 0.716 | 3.035 |
| 5.16 | 0.649 | 0.484 | 0.728 | 2.183 |
| 6.03 | 0.695 | 0.507 | 0.741 | 1.967 |
| 6.91 | 0.726 | 0.513 | 0.750 | 1.829 |

A hop's forward barrier is its saddle less its start, and its backward one the saddle less its end. The last column is the furthest that any other atom ends from where it began, which is large when the hop rearranges its surroundings.

| Hop | Length (Å) | Start (eV) | Saddle (eV) | End (eV) | Forward (eV) | Back (eV) | Steps | Others move (Å) |
| --- | --- | --- | --- | --- | --- | --- | --- | --- |
| 1 | 2.71 | did not converge |  |  |  |  |  |  |
| 2 | 2.73 | did not converge |  |  |  |  |  |  |
| 3 | 2.74 | did not converge |  |  |  |  |  |  |
| 4 | 2.75 | did not converge |  |  |  |  |  |  |
| 5 | 2.75 | did not converge |  |  |  |  |  |  |
| 6 | 2.76 | did not converge |  |  |  |  |  |  |
| 7 | 2.77 | did not converge |  |  |  |  |  |  |
| 8 | 2.78 | did not converge |  |  |  |  |  |  |
| 9 | 2.79 | did not converge |  |  |  |  |  |  |
| 10 | 2.80 | did not converge |  |  |  |  |  |  |
| 11 | 2.81 | did not converge |  |  |  |  |  |  |
| 12 | 2.82 | did not converge |  |  |  |  |  |  |
| 13 | 2.89 | did not converge |  |  |  |  |  |  |
| 14 | 2.90 | 1.794 | 2.688 | 1.941 | 0.894 | 0.747 | 268 | 0.50 |
| 15 | 2.90 | 1.940 | 2.714 | 1.819 | 0.773 | 0.895 | 297 | 0.49 |
| 16 | 2.92 | did not converge |  |  |  |  |  |  |
| 17 | 2.93 | did not converge |  |  |  |  |  |  |
| 18 | 2.94 | 1.897 | 2.882 | 1.817 | 0.985 | 1.066 | 282 | 0.56 |
| 19 | 3.03 | 1.796 | 2.986 | 1.897 | 1.189 | 1.088 | 132 | 0.61 |
| 20 | 3.05 | 1.827 | 3.100 | 1.818 | 1.273 | 1.281 | 118 | 0.57 |
| 21 | 3.06 | did not converge |  |  |  |  |  |  |
| 22 | 3.08 | 0.000 | 3.032 | 1.819 | 3.032 | 1.214 | 151 | 1.97 |
| 23 | 3.10 | did not converge |  |  |  |  |  |  |
| 24 | 3.10 | 0.021 | 3.035 | 1.829 | 3.014 | 1.205 | 194 | 2.01 |
| 25 | 3.43 | did not converge |  |  |  |  |  |  |
| 26 | 3.54 | did not converge |  |  |  |  |  |  |
| 27 | 3.60 | did not converge |  |  |  |  |  |  |
| 28 | 3.72 | did not converge |  |  |  |  |  |  |
| 29 | 3.74 | did not converge |  |  |  |  |  |  |
| 30 | 3.75 | did not converge |  |  |  |  |  |  |

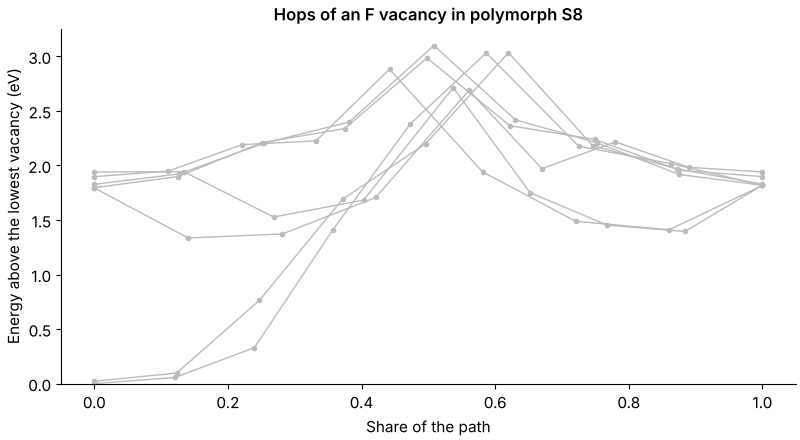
The energy along 7 hops of an F vacancy in polymorph S8, with a point for each image of the band.

The ends also give a vacancy's energy on each kind of site. Where the lowest and highest differ, the vacancy can relax in more than one way.

| Atoms | Lowest end (eV) | Highest end (eV) |
| --- | --- | --- |
| 5, 9, 17 and 21 | 0.000 | 0.021 |
| 6, 8, 10 and 14 | 1.794 | 1.796 |
| 19, 20, 26 and 27 | 1.817 | 1.819 |
| 7, 11, 16 and 18 | 1.827 | 1.829 |
| 15, 22, 23 and 28 | 1.897 | 1.897 |
| 12, 13, 24 and 25 | 1.940 | 1.941 |

An easy hop may only rattle a vacancy between two sites. So the hops and their copies under the symmetry were added in order of their saddles, until they joined a site to its own image in another cell. That saddle, measured from the lowest vacancy, is the barrier to crossing the crystal.

The bands that converged don't join the F sites into any path across the crystal. Of the 30, 23 did not converge, so such a path may exist.

With no vacancies put in, no diffusion of F through the framework was resolved in 40 ps at up to 1475 K.

In the bands of F the potential warned, for 7% of the configurations, that its answers are less reliable.

